# Simulated properties of ZnFeNiI6, polymorph S188

The nominal charges in ZnFeNiI6 are Zn +2, Fe +2, Ni +2 and I -1. A structure search gave the polymorphs and their orderings their names. “The learned potential” is the interatomic potential of that search. Our DFT code, like VASP, is a plane-wave DFT code. r²SCAN+EpsX is a hybrid whose share of exact exchange is set by the crystal's calculated ε∞. These logs supplement a report on the compound, whose other calculations supply the inputs that aren't derived here.

S188, an ordered state, as relaxed in r²SCAN+rVV10 with no U, in fractional coordinates:
P1; a 4.028, b 7.051, c 20.666, α 97.1, β 90.0, γ 90.0
Zn 0.996 0.176 0.455
Zn 0.999 0.818 0.542
Fe 0.994 0.939 0.838
Fe 0.494 0.438 0.839
Ni 0.499 0.560 0.163
Ni 0.999 0.059 0.163
I 0.999 0.421 0.236
I 0.498 0.199 0.090
I 0.496 0.336 0.404
I 0.989 0.301 0.917
I 0.499 0.802 0.917
I 0.999 0.576 0.761
I 0.999 0.700 0.090
I 0.498 0.658 0.592
I 0.997 0.184 0.582
I 0.997 0.810 0.415
I 0.488 0.078 0.760
I 0.499 0.919 0.237
Zn has 4 I at 2.59–2.61 Å; Fe has 6 I at 2.81–2.85 Å; Ni has 6 I at 2.77–2.79 Å.
By those neighbours, the Zn polyhedra share corners and edges with one another and form chains; the Fe polyhedra share edges with one another and form sheets; the Ni polyhedra share edges with one another and form sheets. All the bonds between cations and anions together form chains and sheets.

A calculation below may use another cell or other axes, or relax the structure again.

## Magnetism of ZnFeNiI6, polymorph S188

These runs look for the magnetic ground state. They fix a Hubbard U, try several fillings of the open shells, and go on to compare spin orders where there are any to compare.

Starting structure, polymorph S188, as r²SCAN+rVV10 relaxed it
atoms  volume (Å³ an atom)
18     32.356

Our DFT code, linear response in r²SCAN+U, polymorph S188, in a first state, with U in = Fe 4.0 eV, Ni 4.0 eV, cell repeated 2×1×1
Crystal: 36 atoms, lattice volume = 1164.814 Å³
Fe (atom 0 and its equivalents): n₀ = 6.2775, χ₀ = -0.1041 eV⁻¹, χ = -0.0774 eV⁻¹, U = 3.315 eV
Fe (atom 1 and its equivalents): n₀ = 6.2795, χ₀ = -0.1047 eV⁻¹, χ = -0.0777 eV⁻¹, U = 3.314 eV
Ni (atom 2 and its equivalents): n₀ = 8.4044, χ₀ = -0.1822 eV⁻¹, χ = -0.1063 eV⁻¹, U = 3.918 eV
Ni (atom 3 and its equivalents): n₀ = 8.4013, χ₀ = -0.1808 eV⁻¹, χ = -0.1059 eV⁻¹, U = 3.908 eV

Our DFT code, linear response in r²SCAN+U, polymorph S188, in the lowest state of the search below, with U in = Fe 3.31 eV, Ni 3.91 eV, cell repeated 2×1×1
Crystal: 36 atoms, lattice volume = 1164.814 Å³
Fe (atom 0 and its equivalents): n₀ = 6.3030, χ₀ = -0.1158 eV⁻¹, χ = -0.0824 eV⁻¹, U = 3.495 eV
Fe (atom 1 and its equivalents): n₀ = 6.3046, χ₀ = -0.1164 eV⁻¹, χ = -0.0827 eV⁻¹, U = 3.503 eV
Ni (atom 2 and its equivalents): n₀ = 8.4081, χ₀ = -0.1839 eV⁻¹, χ = -0.1057 eV⁻¹, U = 4.020 eV
Ni (atom 3 and its equivalents): n₀ = 8.4051, χ₀ = -0.1825 eV⁻¹, χ = -0.1054 eV⁻¹, U = 4.012 eV



Occupation-matrix control in r²SCAN+U, polymorph S188, Fe with 6 electrons: 9 of 9 starts converged (the shell has 5 high-spin fillings), and the lowest 9 are listed
start                         above lowest (eV an ion)  gap (eV)  moments (μB)
↑ z2 xz yz x2-y2 xy, ↓ xz     0.0000                    1.86      Fe +3.66,+3.66 Ni +1.59,+1.59 I |m| 0.00 to 0.14
↑ z2 xz yz x2-y2 xy, ↓ xy     0.0000                    1.86      Fe +3.66,+3.66 Ni +1.59,+1.59 I |m| 0.00 to 0.14
↑ z2 xz yz x2-y2 xy, ↓ yz     0.0064                    1.86      Fe +3.67,+3.66 Ni +1.59,+1.59 I |m| 0.00 to 0.14
↑ z2 xz yz x2-y2 xy, ↓ x2-y2  0.5654                    1.45      Fe +3.70,+3.69 Ni +1.59,+1.59 I |m| 0.00 to 0.14
↑ z2 xz yz x2-y2 xy, ↓ z2     0.6464                    1.43      Fe +3.70,+3.70 Ni +1.59,+1.59 I |m| 0.00 to 0.14
↑ xz yz x2-y2 xy, ↓ xz yz     1.4010                    0.39      Fe +2.27,+2.27 Ni +1.59,+1.59 I |m| 0.00 to 0.14
↑ xz yz x2-y2 xy, ↓ xz xy     1.4317                    0.32      Fe +2.26,+2.26 Ni +1.59,+1.59 I |m| 0.00 to 0.14
↑ xz yz xy, ↓ xz yz xy        2.1044                    1.86      Fe +0.00,+0.00 Ni +1.59,+1.59 I |m| 0.00 to 0.14
↑ xz yz x2-y2, ↓ xz yz x2-y2  3.3970                    1.35      Fe +0.00,+0.00 Ni +1.59,+1.59 I |m| 0.00 to 0.14

Occupation-matrix control in r²SCAN+U, polymorph S188, Ni with 8 electrons: 12 of 12 starts converged (the shell has 10 high-spin fillings), and the lowest 10 are listed
start                               above lowest (eV an ion)  gap (eV)  moments (μB)
↑ z2 xz yz x2-y2 xy, ↓ z2 x2-y2 xy  0.0000                    1.86      Fe +3.66,+3.66 Ni +1.59,+1.59 I |m| 0.00 to 0.14
↑ z2 xz yz x2-y2 xy, ↓ z2 yz x2-y2  0.0000                    1.86      Fe +3.66,+3.66 Ni +1.59,+1.59 I |m| 0.00 to 0.14
↑ z2 xz yz x2-y2 xy, ↓ z2 xz x2-y2  0.0000                    1.86      Fe +3.66,+3.66 Ni +1.59,+1.59 I |m| 0.00 to 0.14
↑ z2 xz yz x2-y2 xy, ↓ xz yz xy     0.0001                    1.85      Fe +3.66,+3.66 Ni +1.59,+1.59 I |m| 0.00 to 0.14
↑ z2 xz yz x2-y2 xy, ↓ z2 xz yz     0.0001                    1.86      Fe +3.66,+3.66 Ni +1.59,+1.59 I |m| 0.00 to 0.14
↑ xz yz x2-y2 xy, ↓ xz yz x2-y2 xy  0.0134                    1.84      Fe +3.66,+3.66 Ni -1.60,+1.61
↑ z2 xz yz x2-y2 xy, ↓ yz x2-y2 xy  0.6598                    1.28      Fe +3.66,+3.66 Ni +1.68,+1.68
↑ z2 xz yz x2-y2 xy, ↓ z2 yz xy     0.6599                    1.28      Fe +3.66,+3.66 Ni +1.68,+1.68
↑ z2 xz yz x2-y2 xy, ↓ z2 xz xy     0.6616                    1.28      Fe +3.66,+3.66 Ni +1.68,+1.69
↑ z2 xz yz x2-y2 xy, ↓ xz x2-y2 xy  0.6616                    1.27      Fe +3.66,+3.66 Ni +1.68,+1.69

U-ramping in r²SCAN+U, polymorph S188
share of U  E (eV)         gap (eV)
0           -117657.47455  0.643
0.1         -117657.14373  0.929
0.2         -117656.82563  1.202
0.4         -117656.22034  1.477
0.6         -117655.65136  1.595
0.8         -117655.11648  1.72
1           -117654.61509  1.862

The routes to the ground state at that U, polymorph S188. Each is named for its start, which the run is free to leave. The fillings tried have the nominal charge's count of electrons, or one within an electron of it. Where none of them beat the state that the search began with, an element's lowest filling is that state's
route                          E (eV)         gap (eV)  moments (μB)
lowest of all                  -117654.62803  1.861     Fe +3.66,+3.66 Ni +1.59,+1.59 I |m| 0.00 to 0.14
each element's lowest filling  -117654.62803  1.861     Fe +3.66,+3.66 Ni +1.59,+1.59 I |m| 0.00 to 0.14
Our code's search              -117654.62164  1.874     Fe +3.66,+3.66 Ni -1.59,-1.59 I |m| 0.00 to 0.14
U-ramping                      -117654.61509  1.862     Fe +3.67,+3.66 Ni +1.59,+1.59 I |m| 0.00 to 0.14

Unlike fillings after relaxation of the cell and atoms in r²SCAN+U+D4, polymorph S188. The spin orders are calculated on filling 1
state      atoms  volume (Å³ an atom)  space group  E (eV)         gap (eV)  moments (μB)
filling 1  18     33.541               P1           -117657.19353  1.823     Fe +3.68,+3.68 Ni +1.62,+1.62 I |m| 0.00 to 0.13
filling 2  18     33.539               P1           -117657.19345  1.825     Fe +3.68,+3.68 Ni +1.62,+1.62 I |m| 0.00 to 0.13

The primitive cell to which the supercells and wavevectors below refer, and its spins, polymorph S188
a =   4.0786   0.0001  -0.0065  (Å; length 4.079)
b =   0.0029   7.1113  -0.0104  (Å; length 7.111)
c =  -0.0098   2.4978  20.8117  (Å; length 20.961)
element  fractional position   moment (μB)
Fe       0.0080 0.9412 0.1620  +3.68
Fe       0.5081 0.4405 0.1615  +3.68
Ni       0.5042 0.5590 0.8365  +1.62
Ni       0.0041 0.0580 0.8363  +1.62

Collinear spin orders in r²SCAN+U, polymorph S188: the lowest 14 of 51, each against parallel spins in its own supercell (rows of the matrix on the primitive cell)
supercell    spins         above parallel (meV a primitive cell)  gap (eV)
100/011/002  uuuudduu      -5.274                                 1.83
100/011/003  uuuudduudduu  -4.959                                 1.83
101/010/003  uudddudduddd  -4.692                                 1.82
101/010/003  uuuudduudduu  -4.680                                 1.82
100/011/003  uuuuduuudduu  -4.384                                 1.83
100/010/001  uudd          -4.099                                 1.83
100/010/001  uduu          -2.790                                 1.83
101/010/002  uuuudduu      -2.776                                 1.82
100/011/003  uuuududdddud  -1.968                                 1.86
100/011/003  uuuudududddd  -1.598                                 1.86
100/011/003  uuuuuddududd  -1.180                                 1.85
100/011/002  uuuudddd      -0.898                                 1.88
100/011/003  uuddduuddduu  -0.609                                 1.85
100/011/002  uududdud      -0.436                                 1.88

The order that is called the lowest from here on, polymorph S188
uuuudduu in 100/011/002

Heisenberg fit, E = −Σ J s·s′ over pairs of unit spins within 13.5 Å, polymorph S188: 51 orders, rms energy 12.860 meV, rms miss of an order that is left out 0.834 meV
pair   distance (Å)  pairs a cell  J (meV)  error (meV)
Fe–Fe  4.08–4.11     6             0.089    0.044
Fe–Fe  7.07–7.11     6             -0.024   0.036
Fe–Fe  8.16–8.20     6             -0.292   0.028
Fe–Fe  10.79–10.82   8             -0.043   0.034
Fe–Fe  10.85–10.87   4             -0.036   0.037
Fe–Fe  12.24–12.24   2             0.415    0.062
Fe–Fe  12.29–12.30   4             -0.029   0.031
Fe–Ni  6.76–6.78     2             -0.006   0.071
Fe–Ni  7.90–7.93     12            -0.087   0.030
Fe–Ni  9.78–9.81     10            -0.142   0.022
Fe–Ni  9.84–9.84     2             -0.051   0.063
Fe–Ni  10.60–10.62   8             0.023    0.031
Fe–Ni  10.65–10.66   4             -0.015   0.042
Fe–Ni  12.73–12.77   16            0.058    0.030
Fe–Ni  12.78–12.83   8             -0.063   0.040
Ni–Ni  4.08–4.11     6             3.157    0.046
Ni–Ni  7.07–7.11     6             0.090    0.036
Ni–Ni  8.16–8.20     6             -0.928   0.028
Ni–Ni  10.79–10.82   8             -0.048   0.034
Ni–Ni  10.85–10.87   4             -0.002   0.038
Ni–Ni  12.24–12.24   2             -0.120   0.062
Ni–Ni  12.29–12.31   4             -0.051   0.032

Our DFT code, HSE06, polymorph S188, the lowest order, run in supercell 100/011/002
Crystal: 36 atoms, lattice volume = 1207.475 Å³
Magnetization: 8.0000 μB (300.0000 up, 292.0000 down)
Absolute magnetization: 24.3638 μB (∫|ρ↑−ρ↓|, with the PAW one-centre terms)
E sigma→0 (E₀):  -234986.198432 eV

Our DFT code, HSE06, polymorph S188, a rival (uudd in 100/010/001), run in supercell 100/011/002
Crystal: 36 atoms, lattice volume = 1207.475 Å³
Magnetization: 8.0000 μB (300.0000 up, 292.0000 down)
Absolute magnetization: 24.6118 μB (∫|ρ↑−ρ↓|, with the PAW one-centre terms)
E sigma→0 (E₀):  -234986.194486 eV

That rival above the lowest order, polymorph S188. It is the closest among the orders that fit one supercell with the lowest, kept their moments before the hybrid and differ from it in the fitted pairs' alignments. The hybrid's difference is rounded to a hundredth of a meV
functional  meV a primitive cell
r²SCAN+U    1.175
HSE06       1.970
other orders that lie below that rival in r²SCAN+U and weren't run in HSE06: 4, the nearest within 0.314 meV of the lowest

Classical Monte Carlo on the fitted couplings, without anisotropy, polymorph S188. The order parameter m is the root of the spins' share in their strongest wavevector, and the other columns are the largest cell's. χ is from the net moment's mean square with nothing subtracted, so in a cell with a net moment it grows with the cell
T (K)  m, 480 spins  m, 896 spins  m, 3840 spins  C (k_B a spin)  χ (μB/T a spin)  net moment / saturation  wavevector
2      0.544         0.659         0.429          1.02            0.166            0.007                    0.15 0 0.75
2.68   0.555         0.614         0.412          1.14            0.136            0.007                    0.15 0 0
3.56   0.624         0.560         0.407          1.25            0.126            0.008                    0.15 0 0.5
4.72   0.510         0.500         0.399          0.92            0.128            0.009                    0.15 0 0
5.84   0.503         0.505         0.428          0.93            0.122            0.010                    0.15 0 0
7.75   0.498         0.479         0.342          0.70            0.118            0.011                    0.15 0 0.75
10     0.447         0.457         0.220          0.71            0.111            0.012                    0.1 0 0.25
12.7   0.389         0.359         0.170          0.65            0.115            0.014                    0.1 0 0.75
16.9   0.312         0.235         0.130          0.57            0.0967           0.015                    0.1 0 0.5

Peaks in that Monte Carlo, polymorph S188
spins  peak of m's variance (K)  maximum of smoothed C (K)  its height (k_B a spin)
480    7.27                      2.68                       1.31
896    12.14                     3.56                       1.59
3840   3.18                      3.09                       1.41
peak of m's variance for 8 sets of couplings drawn from the fit's errors, each cooled through half as many temperatures, 480 spins (K): 6.05, 6.88, 5.21, 3.28, 7.45, 2.63, 3.35, 3.43
their standard deviation (K): 1.85
m at the lowest temperature (2 K), from the smallest cell to the largest: 0.544, 0.659, 0.429
the largest cell's strongest wavevector at the 7 temperatures below the peak: 0.15 0 0.75 at 4; 0.15 0 0 at 3
its highest m there: 0.464, too low to establish an order with one wavevector
m stays large well above the peak of its variance, so that peak may lie below the temperature at which the order is lost

The lowest order after its own relaxation in r²SCAN+U+D4, polymorph S188. A supercell has its own k-mesh, so this energy doesn't compare with the primitive cell's
state         atoms  volume (Å³ an atom)  space group  E (eV)         gap (eV)  moments (μB)
lowest order  36     33.541               P1           -235314.39678  1.828     Fe +3.68,+3.68,-3.68,-3.68 Ni +1.62,+1.62,+1.62,+1.62 I |m| 0.00 to 0.13



Our DFT code, the lowest of the runs with spin–orbit coupling, polymorph S188. Fully relativistic potentials give this energy a zero of its own.
r²SCAN+U gives a shell that isn't half full too little orbital moment, in an f shell by several times, so its orbital and total moments here are unreliable
Magnetization: |M| = 7.9562 μB,  M = (+5.6263, +5.6254, +0.0004) μB
E sigma→0 (E₀):  -235001.200876 eV
--- Hubbard shell moments (per corrected site; Tr N in electrons; μ in μ_B) ---
  shell 0 (Fe): Tr N=6.2944  μ_S=(+2.6087, +2.6086, +0.0000)  μ_L=(+0.0517, +0.0521, +0.0011)  μ=(+2.6604, +2.6607, +0.0011)
  shell 1 (Fe): Tr N=6.2954  μ_S=(+2.6079, +2.6078, -0.0002)  μ_L=(+0.0376, +0.0341, -0.0072)  μ=(+2.6454, +2.6419, -0.0074)
  shell 2 (Ni): Tr N=8.3965  μ_S=(+1.1216, +1.1215, +0.0001)  μ_L=(+0.0522, +0.0518, +0.0004)  μ=(+1.1739, +1.1733, +0.0004)
  shell 3 (Ni): Tr N=8.3940  μ_S=(+1.1236, +1.1235, +0.0000)  μ_L=(+0.0523, +0.0520, +0.0002)  μ=(+1.1759, +1.1755, +0.0003)
  shell 4 (Fe): Tr N=6.2951  μ_S=(-2.6081, -2.6080, -0.0000)  μ_L=(-0.0518, -0.0523, -0.0011)  μ=(-2.6598, -2.6602, -0.0012)
  (the other shells' lines are left out)

Our DFT code, high-frequency dielectric tensor by linear response in HSE06, polymorph S188, and the hybrid's share of exact exchange
  4.794    0.002   -0.000
  0.002    4.869    0.082
 -0.000    0.082    3.949
3 / trace = 3 / 13.612 = 0.22
Our DFT code warned that the k-mesh looks too coarse for this response.

On the structure relaxed in r2SCAN+EpsX+D4, polymorph S188 (36 atoms, Pm, 32.967 Å³ an atom). The gaps are between the points of a coarse k-mesh, and so are upper limits
method and order                E (eV)         gap (eV)  net moment (μB)  moments (μB)
r2SCAN+EpsX+D4, lowest order    -235309.20688  3.495     8.0              Fe +3.67,+3.67,-3.67,-3.67 Ni +1.63,+1.63,+1.63,+1.63 I |m| 0.00 to 0.13
r2SCAN+EpsX+D4, parallel spins  -235309.19269  3.481     24.0             Fe +3.68,+3.67,+3.68,+3.67 Ni +1.63,+1.63,+1.63,+1.63 I |m| 0.00 to 0.14
HSE06+D4, lowest order          -234997.42096  2.48      8.0              Fe +3.64,+3.64,-3.63,-3.63 Ni +1.56,+1.56,+1.56,+1.56 I |m| 0.00 to 0.15

The lowest order's own cell after that relaxation, and its moments over 0.3 μB, polymorph S188
a =  -4.1177   0.0004   0.0024  (Å; length 4.118)
b =   0.0038  13.9950  -0.0085  (Å; length 13.995)
c =  -0.0084   4.5219 -20.5971  (Å; length 21.088)
element  fractional position   moment (μB)
Fe       0.9956 0.5523 0.8385  +3.67
Fe       0.4956 0.3015 0.8391  +3.67
Ni       0.4960 0.6958 0.1627  +1.62
Ni       0.9958 0.4452 0.1630  +1.63
Fe       0.9956 0.0523 0.8386  -3.67
Fe       0.4955 0.8015 0.8392  -3.67
Ni       0.4960 0.1958 0.1627  +1.62
Ni       0.9958 0.9452 0.1630  +1.63

### Limits

An order is the lowest only among the collinear ones that were tried, and on the one state of the open shells that they started from. Any temperature is for classical spins with fitted couplings. For an open f shell that isn't half filled, those leave out the shell's large anisotropy, and the temperature is no prediction.

## Charges and bonding of ZnFeNiI6 in polymorph S188

It is one ordered structure, in space group P1.

Bader's analysis divides space at the surfaces across which the electron density has no gradient, so that each nucleus has a basin. The basins were found in the density of all electrons, rebuilt from the projector-augmented waves, with the weights of Yu and Trinkle in critic2. The smooth valence density was then added up in them, since a grid can't resolve the cusps at the nuclei.

The cell has 18 atoms, and these vectors in Å, which fix the axes x, y and z and all fractional coordinates: a₁ = (4.0278, 0.0005, -0.0030); a₂ = (0.0034, 7.0511, 0.0085); a₃ = (0.0080, 2.5315, 20.5101). The density is that of r²SCAN+rVV10 in VASP at 600 eV, on a 6×4×1 mesh of k-points, and is tabulated on a grid of 72×120×360 points. A Hubbard U − J of 2.2 eV on the d shell of Fe and 2.3 eV on the d shell of Ni is added, as calculated in VASP for this composition, chosen within the range tried to match HSE06's moment, and the structure is kept as it was relaxed, without a U and with the relaxation's own spins. The spins are in the lowest collinear order that was found for a cell of 18 atoms, with opposed sublattices.

```
       N       E                     dE             d eps       ncg     rms          rms(c)
DAV:   1     0.309128212611E+04    0.30913E+04   -0.71802E+04  8300   0.270E+03
DAV:   2     0.418716882427E+03   -0.26726E+04   -0.25318E+04  9570   0.107E+03
DAV:   3    -0.259470082642E+03   -0.67819E+03   -0.63324E+03 12260   0.668E+02
DAV:   4    -0.382140597190E+03   -0.12267E+03   -0.11837E+03 12320   0.317E+02
DAV:   5    -0.405995865374E+03   -0.23855E+02   -0.23245E+02 12300   0.142E+02
DAV:   6    -0.412192403990E+03   -0.61965E+01   -0.60524E+01 12320   0.830E+01    0.406E+01
DAV:   7    -0.364043030510E+03    0.48149E+02   -0.17361E+02 11020   0.269E+02    0.277E+01
DAV:   8    -0.365740115947E+03   -0.16971E+01   -0.27517E+01 11590   0.148E+02    0.396E+01
DAV:   9    -0.365099841706E+03    0.64027E+00   -0.37108E+01 11360   0.909E+01    0.178E+01
DAV:  10    -0.365370717374E+03   -0.27088E+00   -0.27454E+00 11560   0.576E+01    0.113E+01
DAV:  11    -0.366580377460E+03   -0.12097E+01   -0.30573E+00 11320   0.435E+01    0.117E+01
DAV:  12    -0.366830337639E+03   -0.24996E+00   -0.38825E+00 11450   0.248E+01    0.112E+01
DAV:  13    -0.367135381476E+03   -0.30504E+00   -0.25756E+00 11590   0.278E+01    0.530E+00
DAV:  14    -0.367478332825E+03   -0.34295E+00   -0.94176E-01 12190   0.129E+01    0.517E+00
DAV:  15    -0.367577133781E+03   -0.98801E-01   -0.14636E-01 12290   0.341E+00    0.515E+00
DAV:  16    -0.367763362456E+03   -0.18623E+00   -0.13061E-01 11820   0.471E+00    0.458E+00
DAV:  17    -0.368054163900E+03   -0.29080E+00   -0.65655E-01 11880   0.190E+01    0.235E+00
DAV:  18    -0.368102881748E+03   -0.48718E-01   -0.20171E-01 12150   0.112E+01    0.136E+00
DAV:  19    -0.368112973396E+03   -0.10092E-01   -0.33704E-02 12300   0.367E+00    0.106E+00
DAV:  20    -0.368111780945E+03    0.11925E-02   -0.15794E-02 12200   0.363E+00    0.819E-01
DAV:  21    -0.368105756501E+03    0.60244E-02   -0.23626E-02 11920   0.481E+00    0.611E-01
DAV:  22    -0.368096218739E+03    0.95378E-02   -0.55760E-02 11850   0.640E+00    0.477E-01
DAV:  23    -0.368097163842E+03   -0.94510E-03   -0.58934E-02 12150   0.422E+00    0.308E-01
DAV:  24    -0.368098859648E+03   -0.16958E-02   -0.15077E-02 11640   0.851E-01    0.393E-01
DAV:  25    -0.368098971967E+03   -0.11232E-03   -0.13494E-03 12320   0.411E-01    0.441E-01
DAV:  26    -0.368098974867E+03   -0.29000E-05   -0.39307E-04 11540   0.271E-01    0.404E-01
DAV:  27    -0.368098865154E+03    0.10971E-03   -0.22016E-02 11900   0.293E+00    0.187E-01
DAV:  28    -0.368099378306E+03   -0.51315E-03   -0.29383E-03 12050   0.595E-01    0.141E-01
DAV:  29    -0.368099631923E+03   -0.25362E-03   -0.99308E-04 12070   0.527E-01    0.132E-01
DAV:  30    -0.368099724982E+03   -0.93058E-04   -0.26242E-04  8290   0.213E-01    0.121E-01
DAV:  31    -0.368099826338E+03   -0.10136E-03   -0.18213E-04  8420   0.147E-01    0.115E-01
DAV:  32    -0.368100122649E+03   -0.29631E-03   -0.76191E-04  8480   0.330E-01    0.104E-01
DAV:  33    -0.368100410166E+03   -0.28752E-03   -0.82119E-04 10190   0.353E-01    0.946E-02
DAV:  34    -0.368100694978E+03   -0.28481E-03   -0.61536E-04 10330   0.271E-01    0.910E-02
DAV:  35    -0.368101642606E+03   -0.94763E-03   -0.91145E-03 11380   0.102E+00    0.108E-01
DAV:  36    -0.368102321847E+03   -0.67924E-03   -0.50400E-03 11570   0.665E-01    0.111E-01
DAV:  37    -0.368103164335E+03   -0.84249E-03   -0.10449E-02 11380   0.106E+00    0.108E-01
DAV:  38    -0.368103886043E+03   -0.72171E-03   -0.77097E-03 11470   0.859E-01    0.801E-02
DAV:  39    -0.368104723230E+03   -0.83719E-03   -0.21804E-02 11430   0.152E+00    0.728E-02
DAV:  40    -0.368105428435E+03   -0.70521E-03   -0.10405E-02 11670   0.936E-01    0.683E-02
DAV:  41    -0.368105662691E+03   -0.23426E-03   -0.99551E-04 10820   0.240E-01    0.699E-02
DAV:  42    -0.368105758848E+03   -0.96156E-04   -0.44158E-04  8080   0.179E-01    0.715E-02
DAV:  43    -0.368105837730E+03   -0.78883E-04   -0.26568E-04  7640   0.143E-01    0.698E-02
DAV:  44    -0.368106171982E+03   -0.33425E-03   -0.73121E-03 11040   0.843E-01    0.638E-02
DAV:  45    -0.368106146178E+03    0.25804E-04   -0.87761E-04 10690   0.544E-01    0.572E-02
DAV:  46    -0.368106366717E+03   -0.22054E-03   -0.22450E-03 10790   0.493E-01    0.470E-02
DAV:  47    -0.368106446008E+03   -0.79291E-04   -0.39905E-04  9230   0.152E-01    0.463E-02
DAV:  48    -0.368106436716E+03    0.92921E-05   -0.45534E-05  6550   0.752E-02    0.485E-02
DAV:  49    -0.368106296036E+03    0.14068E-03   -0.81318E-04  7530   0.270E-01    0.501E-02
DAV:  50    -0.368106079003E+03    0.21703E-03   -0.18306E-03 10380   0.402E-01    0.539E-02
DAV:  51    -0.368105459666E+03    0.61934E-03   -0.98316E-03 11190   0.927E-01    0.642E-02
DAV:  52    -0.368104649217E+03    0.81045E-03   -0.15936E-02 11750   0.119E+00    0.605E-02
DAV:  53    -0.368104932395E+03   -0.28318E-03   -0.87935E-04 11070   0.155E-01    0.549E-02
DAV:  54    -0.368105234675E+03   -0.30228E-03   -0.27148E-03 10120   0.483E-01    0.591E-02
DAV:  55    -0.368105178971E+03    0.55705E-04   -0.27656E-04  8960   0.190E-01    0.703E-02
DAV:  56    -0.368105391967E+03   -0.21300E-03   -0.19599E-03 10370   0.410E-01    0.924E-02
DAV:  57    -0.368105109955E+03    0.28201E-03   -0.11644E-03 10570   0.381E-01    0.134E-01
DAV:  58    -0.368104509473E+03    0.60048E-03   -0.57419E-03 10990   0.719E-01    0.159E-01
DAV:  59    -0.368103673198E+03    0.83627E-03   -0.90522E-03 11590   0.902E-01    0.201E-01
DAV:  60    -0.368103369557E+03    0.30364E-03   -0.25222E-03 10950   0.437E-01    0.243E-01
DAV:  61    -0.368103478040E+03   -0.10848E-03   -0.15750E-04  9640   0.743E-02    0.252E-01
DAV:  62    -0.368103571268E+03   -0.93229E-04   -0.12490E-04  5970   0.114E-01    0.245E-01
DAV:  63    -0.368103565234E+03    0.60345E-05   -0.50607E-06  5030   0.315E-02    0.241E-01
DAV:  64    -0.368103616315E+03   -0.51081E-04   -0.17959E-05  4780   0.571E-02    0.233E-01
DAV:  65    -0.368103962175E+03   -0.34586E-03   -0.13561E-03 10100   0.343E-01    0.194E-01
DAV:  66    -0.368104197605E+03   -0.23543E-03   -0.99457E-04  9860   0.285E-01    0.168E-01
DAV:  67    -0.368104781643E+03   -0.58404E-03   -0.78271E-03 11080   0.818E-01    0.124E-01
DAV:  68    -0.368104853045E+03   -0.71403E-04   -0.49351E-04 11180   0.118E-01    0.106E-01
DAV:  69    -0.368105078352E+03   -0.22531E-03   -0.15414E-03  9160   0.356E-01    0.966E-02
DAV:  70    -0.368105000559E+03    0.77793E-04   -0.27911E-04  7960   0.156E-01    0.862E-02
DAV:  71    -0.368105162547E+03   -0.16199E-03   -0.67146E-04  8190   0.253E-01    0.976E-02
DAV:  72    -0.368105983839E+03   -0.82129E-03   -0.92050E-02 11200   0.289E+00    0.839E-02
DAV:  73    -0.368106988068E+03   -0.10042E-02   -0.11670E-02 11880   0.842E-01    0.683E-02
DAV:  74    -0.368107181393E+03   -0.19333E-03   -0.90406E-04 11280   0.161E-01    0.568E-02
DAV:  75    -0.368107171416E+03    0.99766E-05   -0.16520E-04  7130   0.119E-01    0.552E-02
DAV:  76    -0.368107070581E+03    0.10084E-03   -0.54830E-04  7870   0.215E-01    0.548E-02
DAV:  77    -0.368107212787E+03   -0.14221E-03   -0.11748E-03  8120   0.319E-01    0.576E-02
DAV:  78    -0.368107197417E+03    0.15371E-04   -0.43792E-05  5640   0.731E-02    0.537E-02
DAV:  79    -0.368107237707E+03   -0.40291E-04   -0.12617E-04  7480   0.131E-01    0.631E-02
DAV:  80    -0.368107303464E+03   -0.65757E-04   -0.73151E-04  8960   0.248E-01    0.928E-02
DAV:  81    -0.368107332263E+03   -0.28799E-04   -0.14389E-04  8120   0.958E-02    0.971E-02
DAV:  82    -0.368107450607E+03   -0.11834E-03   -0.11534E-03  8540   0.315E-01    0.116E-01
DAV:  83    -0.368107467852E+03   -0.17245E-04   -0.15357E-04  9050   0.991E-02    0.123E-01
DAV:  84    -0.368107461660E+03    0.61912E-05   -0.57681E-05  6380   0.790E-02    0.128E-01
DAV:  85    -0.368107617190E+03   -0.15553E-03   -0.18535E-03  9740   0.394E-01    0.116E-01
DAV:  86    -0.368107889947E+03   -0.27276E-03   -0.60375E-03 11410   0.709E-01    0.857E-02
DAV:  87    -0.368108060446E+03   -0.17050E-03   -0.20982E-03 10880   0.373E-01    0.629E-02
DAV:  88    -0.368108164470E+03   -0.10402E-03   -0.11072E-03  9050   0.293E-01    0.684E-02
DAV:  89    -0.368108207461E+03   -0.42991E-04   -0.25016E-04  8760   0.121E-01    0.724E-02
DAV:  90    -0.368108207972E+03   -0.51064E-06   -0.39974E-05  6720   0.442E-02
   1 F= -.36810821E+03 E0= -.36810821E+03  d E =-.711846E-90  mag=     3.9999
```

This is critic2's table, with the atoms in order of atomic number. Volumes are in bohr³, each of 0.14818 Å³. The last column has the valence electrons in each basin, and the columns cp, ncp and mult, which label the sites, aren't used. Nor are Pop and Lap, the sums of the whole density and its Laplacian, which the cusps spoil.

```
* Integrated atomic properties
# Integrable properties 1 to 4
# Id   cp   ncp   Name  Z   mult     Volume            Pop             Lap          electrons
  1    1    1      Fe   26  --   8.76981016E+01  2.42683063E+01 -1.38307748E-01  1.49380944E+01
  2    2    2      Fe   26  --   8.74931016E+01  2.41234670E+01 -2.01297728E-01  1.49380080E+01
  3    3    3      Ni   28  --   8.56778970E+01  2.67044981E+01 -4.26104081E-01  1.71904171E+01
  4    4    4      Ni   28  --   8.58902708E+01  2.83358500E+01 -3.45172806E-01  1.71872390E+01
  5    5    5      Zn   30  --   1.02227457E+02  2.90817545E+01  4.47369710E-01  1.12105478E+01
  6    6    6      Zn   30  --   1.02200053E+02  3.37460933E+01  1.49018692E+00  1.12105175E+01
  7    7    7      I    53  --   2.67971382E+02  5.18652007E+01  8.70271944E-01  7.40585895E+00
  8    8    8      I    53  --   2.70701850E+02  5.22146735E+01 -1.77592416E-01  7.40629307E+00
  9    9    9      I    53  --   2.91479920E+02  5.16544825E+01  4.18727818E-02  7.38987762E+00
  10   10   10     I    53  --   2.79842177E+02  5.37860104E+01  1.70394765E-01  7.53048676E+00
  11   11   11     I    53  --   2.79765044E+02  6.27518032E+01  8.26669082E-01  7.53051072E+00
  12   12   12     I    53  --   2.77081219E+02  7.23626086E+01 -7.35801534E-01  7.53120313E+00
  13   13   13     I    53  --   2.70758773E+02  5.55530190E+01 -6.49952821E-01  7.40525172E+00
  14   14   14     I    53  --   2.91503636E+02  5.61512214E+01  2.07275163E+00  7.39035553E+00
  15   15   15     I    53  --   2.95847841E+02  5.23160608E+01 -9.51090511E-01  7.40012221E+00
  16   16   16     I    53  --   2.95987714E+02  5.17780222E+01 -2.70959688E+00  7.40025887E+00
  17   17   17     I    53  --   2.83534603E+02  5.18574112E+01 -8.38470506E-01  7.52968699E+00
  18   18   18     I    53  --   2.74616259E+02  5.55670664E+01  1.25387021E+00  7.40526914E+00
------------------------------------------------------------------------------------------------
  Sum                            3.93027730E+03  8.34117549E+02 -4.29771774E-11  1.75999999E+02
```

critic2 took 6.3 s, reading the grids included, with 16 threads (AMD EPYC).

The basins hold 176.000 of the cell's 176 valence electrons, and fill 582.41 of its 582.41 Å³. An atom's charge is the valence count that the calculation gives it, less the electrons N in its basin. Its radius is that of a sphere of the basin's volume.

The moments are sums of VASP's spin density in soft-edged spheres round the atoms, as large as can be without overlapping (radii Fe 1.28 Å, Ni 1.26 Å, I 1.18 Å). They miss the spin between the spheres, so they can lie below VASP's projected moments.

| Site | Atoms | Fractional position | Valence | N | Charge (e) | Volume (Å³) | Radius (Å) | Moment in a sphere (μB) |
| --- | --- | --- | --- | --- | --- | --- | --- | --- |
| Zn1 | 1 | 0.004 0.176 0.545 | 12 | 11.210 | +0.790 | 15.15 | 1.53 | 0.00 |
| Zn2 | 1 | 0.001 0.818 0.458 | 12 | 11.210 | +0.790 | 15.14 | 1.53 | 0.00 |
| Fe1 | 1 | 0.006 0.939 0.162 | 16 | 14.938 | +1.062 | 13.00 | 1.46 | +3.65 |
| Fe2 | 1 | 0.506 0.438 0.161 | 16 | 14.938 | +1.062 | 12.97 | 1.46 | +3.65 |
| Ni1 | 1 | 0.501 0.560 0.837 | 18 | 17.190 | +0.810 | 12.70 | 1.45 | -1.57 |
| Ni2 | 1 | 0.001 0.059 0.837 | 18 | 17.187 | +0.813 | 12.73 | 1.45 | -1.57 |
| I1 | 1 | 0.001 0.421 0.764 | 7 | 7.406 | -0.406 | 39.71 | 2.12 | -0.13 |
| I2 | 1 | 0.502 0.199 0.910 | 7 | 7.406 | -0.406 | 40.11 | 2.12 | -0.12 |
| I3 | 1 | 0.504 0.336 0.596 | 7 | 7.390 | -0.390 | 43.19 | 2.18 | 0.00 |
| I4 | 1 | 0.011 0.301 0.083 | 7 | 7.530 | -0.530 | 41.47 | 2.15 | +0.08 |
| I5 | 1 | 0.501 0.802 0.083 | 7 | 7.530 | -0.530 | 41.46 | 2.15 | +0.07 |
| I6 | 1 | 0.001 0.576 0.239 | 7 | 7.531 | -0.531 | 41.06 | 2.14 | +0.08 |
| I7 | 1 | 0.001 0.700 0.910 | 7 | 7.405 | -0.405 | 40.12 | 2.12 | -0.12 |
| I8 | 1 | 0.502 0.658 0.408 | 7 | 7.390 | -0.390 | 43.20 | 2.18 | 0.00 |
| I9 | 1 | 0.003 0.184 0.418 | 7 | 7.400 | -0.400 | 43.84 | 2.19 | 0.00 |
| I10 | 1 | 0.003 0.810 0.585 | 7 | 7.400 | -0.400 | 43.86 | 2.19 | 0.00 |
| I11 | 1 | 0.512 0.078 0.240 | 7 | 7.530 | -0.530 | 42.02 | 2.16 | +0.08 |
| I12 | 1 | 0.501 0.919 0.763 | 7 | 7.405 | -0.405 | 40.69 | 2.13 | -0.13 |

For an error bar the charges were found again in r²SCAN+U with lighter settings: 500 eV, a 3×2×1 mesh, a grid of 60×100×288 points and no rVV10.

```
* Integrated atomic properties
# Integrable properties 1 to 4
# Id   cp   ncp   Name  Z   mult     Volume            Pop             Lap          electrons
  1    1    1      Fe   26  --   8.74726541E+01  2.39372582E+01 -2.04367406E-01  1.49256011E+01
  2    2    2      Fe   26  --   8.72490452E+01  2.40718257E+01  7.39636099E-02  1.49271422E+01
  3    3    3      Ni   28  --   8.54686528E+01  3.49554576E+01 -1.66680706E+00  1.71784978E+01
  4    4    4      Ni   28  --   8.56801105E+01  4.21412864E+01 -1.53974418E+00  1.71754673E+01
  5    5    5      Zn   30  --   1.01865522E+02  2.84632437E+01  1.88895305E-01  1.12005015E+01
  6    6    6      Zn   30  --   1.01840776E+02  3.52111063E+01 -1.21610137E-01  1.12006674E+01
  7    7    7      I    53  --   2.68075345E+02  7.33876703E+01  5.03314507E-01  7.41174882E+00
  8    8    8      I    53  --   2.70765796E+02  6.58547100E+01  1.77187070E-01  7.41230946E+00
  9    9    9      I    53  --   2.91758432E+02  5.09697434E+01  2.28649765E-01  7.39780360E+00
  10   10   10     I    53  --   2.79911846E+02  5.25961142E+01 -1.58986380E-01  7.53560716E+00
  11   11   11     I    53  --   2.79942879E+02  7.23146592E+01 -1.03659061E+00  7.53622125E+00
  12   12   12     I    53  --   2.77138237E+02  5.22121797E+01 -1.75417737E-01  7.53637952E+00
  13   13   13     I    53  --   2.70888343E+02  6.30704948E+01  2.20423219E+00  7.41178635E+00
  14   14   14     I    53  --   2.91764465E+02  5.19222339E+01  6.03475593E-02  7.39839684E+00
  15   15   15     I    53  --   2.95969159E+02  5.09751188E+01  1.07707836E+00  7.40266730E+00
  16   16   16     I    53  --   2.96084654E+02  5.18378205E+01 -9.50817932E-01  7.40230959E+00
  17   17   17     I    53  --   2.83697553E+02  5.22178252E+01  3.91411286E-01  7.53558052E+00
  18   18   18     I    53  --   2.74703829E+02  6.27496544E+01  9.49261795E-01  7.41131659E+00
------------------------------------------------------------------------------------------------
  Sum                            3.93027730E+03  8.88888402E+02 -2.50268695E-11  1.76000004E+02
```

critic2 took 4.1 s, reading the grids included, with 16 threads (Intel(R) Xeon(R) Processor).

Then they were found with those settings in the hybrid HSE06, with no U.

```
       N       E                     dE             d eps       ncg     rms          rms(c)
DAV:   1    -0.724529303216E+02   -0.72453E+02   -0.27585E+00  3045   0.245E+01    0.113E+00
DAV:   2    -0.724777968752E+02   -0.24867E-01   -0.33835E-01  3105   0.912E+00    0.699E-01
DAV:   3    -0.724825154679E+02   -0.47186E-02   -0.68284E-02  3330   0.378E+00    0.545E-01
DAV:   4    -0.724821393179E+02    0.37615E-03   -0.10660E-02  2745   0.223E+00    0.389E-01
DAV:   5    -0.724816698991E+02    0.46942E-03   -0.45028E-03  2595   0.132E+00    0.294E-01
DAV:   6    -0.724814572405E+02    0.21266E-03   -0.36496E-04  1320   0.443E-01    0.225E-01
DAV:   7    -0.724813195630E+02    0.13768E-03   -0.51546E-04  1290   0.482E-01    0.169E-01
DAV:   8    -0.724812581529E+02    0.61410E-04   -0.28155E-04  1230   0.349E-01    0.129E-01
DAV:   9    -0.724812549091E+02    0.32438E-05   -0.45562E-04  1365   0.261E-01    0.989E-02
DAV:  10    -0.724812521834E+02    0.27258E-05   -0.18964E-04  1200   0.284E-01    0.761E-02
DAV:  11    -0.724812575541E+02   -0.53707E-05   -0.18862E-04  1230   0.233E-01    0.594E-02
DAV:  12    -0.724812652982E+02   -0.77441E-05   -0.14219E-04  1200   0.231E-01    0.469E-02
DAV:  13    -0.724812744235E+02   -0.91253E-05   -0.12939E-04  1200   0.214E-01    0.377E-02
DAV:  14    -0.724812834070E+02   -0.89835E-05   -0.11614E-04  1200   0.210E-01
   1 F= -.72481283E+02 E0= -.72481283E+02  d E =-.101415E-15  mag=     4.0000
```

```
* Integrated atomic properties
# Integrable properties 1 to 4
# Id   cp   ncp   Name  Z   mult     Volume            Pop             Lap          electrons
  1    1    1      Fe   26  --   8.85693219E+01  2.39499647E+01 -2.78142156E-01  1.49381361E+01
  2    2    2      Fe   26  --   8.83482130E+01  2.40847830E+01  1.03696507E-01  1.49397511E+01
  3    3    3      Ni   28  --   8.66590767E+01  3.49785702E+01 -1.89416572E+00  1.72015642E+01
  4    4    4      Ni   28  --   8.68680326E+01  4.21640564E+01 -1.75465851E+00  1.71983850E+01
  5    5    5      Zn   30  --   1.00769897E+02  2.84406955E+01  2.64944361E-01  1.11784016E+01
  6    6    6      Zn   30  --   1.00742840E+02  3.51882793E+01  3.24648122E-01  1.11783941E+01
  7    7    7      I    53  --   2.67384373E+02  7.33757761E+01  6.48501189E-01  7.39929426E+00
  8    8    8      I    53  --   2.70140430E+02  6.58432648E+01  3.64791734E-01  7.40011845E+00
  9    9    9      I    53  --   2.92377121E+02  5.09812038E+01  2.06318442E-01  7.40996723E+00
  10   10   10     I    53  --   2.79384279E+02  5.25902819E+01 -2.64811178E-01  7.52966653E+00
  11   11   11     I    53  --   2.79414059E+02  7.23086938E+01 -1.05871483E+00  7.53021003E+00
  12   12   12     I    53  --   2.76524705E+02  5.22056851E+01 -2.21048182E-01  7.52983852E+00
  13   13   13     I    53  --   2.70258530E+02  6.30589458E+01  2.29363230E+00  7.39949686E+00
  14   14   14     I    53  --   2.92357724E+02  5.19334361E+01  1.10327122E-01  7.41028127E+00
  15   15   15     I    53  --   2.96585087E+02  5.09859509E+01  1.00825661E+00  7.41420962E+00
  16   16   16     I    53  --   2.96721392E+02  5.18489144E+01 -1.30009830E+00  7.41414818E+00
  17   17   17     I    53  --   2.83121932E+02  5.22112324E+01  4.32230834E-01  7.52913271E+00
  18   18   18     I    53  --   2.74050286E+02  6.27379121E+01  1.01429166E+00  7.39900838E+00
------------------------------------------------------------------------------------------------
  Sum                            3.93027730E+03  8.88887646E+02 -3.68272079E-11  1.76000004E+02
```

The error bar is the root of the sum of the squares of the two changes in each element's mean. It covers the settings and the choice between these two functionals, and not the choice of how to divide space.

| Element | First run (e) | Lighter settings (e) | HSE06 (e) | ± |
| --- | --- | --- | --- | --- |
| Zn | +0.790 | +0.799 | +0.822 | 0.024 |
| Fe | +1.062 | +1.074 | +1.061 | 0.017 |
| Ni | +0.811 | +0.823 | +0.800 | 0.026 |
| I | -0.444 | -0.449 | -0.447 | 0.006 |

Hirshfeld's rule divides space otherwise. It shares the density at each point among the atoms in proportion to their free, neutral densities, and usually gives smaller charges. Here it was applied to the smooth valence density of the first run.

```
* Integrated atomic properties
# Integrable properties 1 to 4
# Id   cp   ncp   Name  Z   mult     Volume            Pop             Lap          electrons
  1    1    1      Fe   26  --   1.44177646E+02  2.52272058E+01  9.28820663E-01  1.58427772E+01
  2    2    2      Fe   26  --   1.43831018E+02  2.50810410E+01  9.28070797E-01  1.58410388E+01
  3    3    3      Ni   28  --   1.28644516E+02  2.74742991E+01  4.77015110E-01  1.79073035E+01
  4    4    4      Ni   28  --   1.28979854E+02  2.91057273E+01  4.73081107E-01  1.79046428E+01
  5    5    5      Zn   30  --   1.44234694E+02  2.96653151E+01  7.64021519E-02  1.17612490E+01
  6    6    6      Zn   30  --   1.44196002E+02  3.43295684E+01  4.15491057E-02  1.17611040E+01
  7    7    7      I    53  --   2.46149059E+02  5.14782176E+01 -2.40180542E-01  7.04532463E+00
  8    8    8      I    53  --   2.48954486E+02  5.18289035E+01 -2.38652792E-01  7.04682072E+00
  9    9    9      I    53  --   2.69776262E+02  5.13644821E+01 -3.48847309E-02  7.11671872E+00
  10   10   10     I    53  --   2.51765861E+02  5.33031922E+01 -4.64181347E-01  7.07488474E+00
  11   11   11     I    53  --   2.51820951E+02  6.22782214E+01 -4.58614541E-01  7.08408569E+00
  12   12   12     I    53  --   2.48723809E+02  7.18788657E+01 -4.77240090E-01  7.07465678E+00
  13   13   13     I    53  --   2.49094849E+02  5.51671815E+01 -2.39331045E-01  7.04588319E+00
  14   14   14     I    53  --   2.69601350E+02  5.58602127E+01 -1.92700333E-02  7.11622748E+00
  15   15   15     I    53  --   2.76016744E+02  5.20239586E+01 -3.04834673E-02  7.12403294E+00
  16   16   16     I    53  --   2.76321387E+02  5.14866016E+01 -2.88093983E-02  7.12484412E+00
  17   17   17     I    53  --   2.55227083E+02  5.13825201E+01 -4.54060455E-01  7.08199238E+00
  18   18   18     I    53  --   2.52761727E+02  5.51820353E+01 -2.39230492E-01  7.04641181E+00
------------------------------------------------------------------------------------------------
  Sum                            3.93027730E+03  8.34117549E+02  8.50614690E-10  1.75999999E+02
```

critic2 took 7.5 s, reading the grids included, with 16 threads (AMD EPYC).

| Element | Valence | Mean N | Hirshfeld charge (e) | Bader charge (e) |
| --- | --- | --- | --- | --- |
| Zn | 12 | 11.761 | +0.239 | +0.790 |
| Fe | 16 | 15.842 | +0.158 | +1.062 |
| Ni | 18 | 17.906 | +0.094 | +0.811 |
| I | 7 | 7.082 | -0.082 | -0.444 |

The nominal charges are oxidation states that were assumed with the composition, and not calculated, so they need not be this structure's. Against them the mean Bader charges are Zn +0.79 for +2 (39%), Fe +1.06 for +2 (53%), Ni +0.81 for +2 (41%) and I -0.44 for -1 (44%).

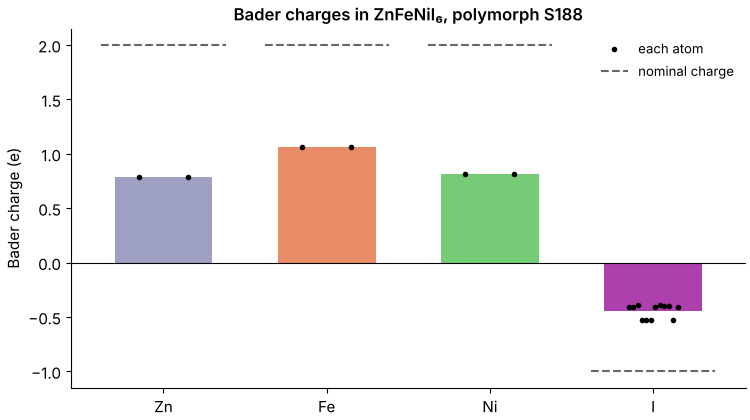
The Bader charge of each atom (dots) and each element's mean (bars), with the assumed nominal charges (dashed).

Neighbours are pairs with no third atom in the sphere that they span, and within 1.2 times either atom's nearest distance, with each distance scaled by the two covalent radii. A contact with under a fifth of the density of the densest one between the same elements is left out, as is one whose line dips twice. Along each pair's straight line the density of all electrons was interpolated, and its least value found. That lies close to the bond critical point of an unbent bond. It is low where closed shells touch, and higher where electrons are shared. Its place divides the distance into two radii.

| Pair | Distance (Å) | In the cell | Least density (e/Å³) | First radius (Å) | Second radius (Å) |
| --- | --- | --- | --- | --- | --- |
| Zn2–I8 | 2.590 | 1 | 0.399 | 1.11 | 1.48 |
| Zn1–I3 | 2.591 | 1 | 0.399 | 1.11 | 1.48 |
| Zn2–I8 | 2.591 | 1 | 0.398 | 1.11 | 1.48 |
| Zn1–I3 | 2.592 | 1 | 0.398 | 1.11 | 1.48 |
| Zn1–I10 | 2.609 | 1 | 0.385 | 1.12 | 1.49 |
| Zn2–I9 | 2.609 | 1 | 0.385 | 1.12 | 1.49 |
| Zn1–I9 | 2.610 | 1 | 0.385 | 1.12 | 1.49 |
| Zn2–I10 | 2.610 | 1 | 0.385 | 1.12 | 1.49 |
| Ni1–I1 | 2.768 | 1 | 0.278 | 1.13 | 1.63 |
| Ni2–I2 | 2.769 | 1 | 0.278 | 1.14 | 1.63 |
| Ni1–I1 | 2.770 | 1 | 0.277 | 1.14 | 1.63 |
| Ni1–I7 | 2.770 | 1 | 0.277 | 1.14 | 1.63 |
| Ni1–I7 | 2.771 | 1 | 0.276 | 1.14 | 1.63 |
| Ni2–I2 | 2.775 | 1 | 0.274 | 1.14 | 1.64 |
| Ni2–I12 | 2.777 | 2 | 0.273 | 1.14 | 1.64 |
| Ni2–I7 | 2.787 | 1 | 0.268 | 1.14 | 1.64 |
| Ni1–I12 | 2.788 | 1 | 0.268 | 1.14 | 1.64 |
| Ni1–I2 | 2.792 | 1 | 0.266 | 1.14 | 1.65 |
| Ni2–I1 | 2.792 | 1 | 0.265 | 1.14 | 1.65 |
| Fe2–I4 | 2.814 | 1 | 0.277 | 1.18 | 1.63 |
| Fe1–I11 | 2.816 | 1 | 0.272 | 1.18 | 1.63 |
| Fe2–I6 | 2.816 | 1 | 0.276 | 1.18 | 1.63 |
| Fe1–I5 | 2.817 | 1 | 0.272 | 1.18 | 1.63 |
| Fe2–I4 | 2.842 | 1 | 0.248 | 1.19 | 1.65 |
| Fe2–I6 | 2.842 | 1 | 0.248 | 1.19 | 1.65 |
| Fe1–I5 | 2.848 | 1 | 0.245 | 1.20 | 1.65 |
| Fe1–I4 | 2.850 | 1 | 0.249 | 1.20 | 1.65 |
| Fe1–I11 | 2.850 | 1 | 0.244 | 1.20 | 1.65 |
| Fe1–I6 | 2.850 | 1 | 0.249 | 1.20 | 1.65 |
| Fe2–I11 | 2.850 | 1 | 0.245 | 1.20 | 1.65 |
| Fe2–I5 | 2.852 | 1 | 0.244 | 1.20 | 1.65 |

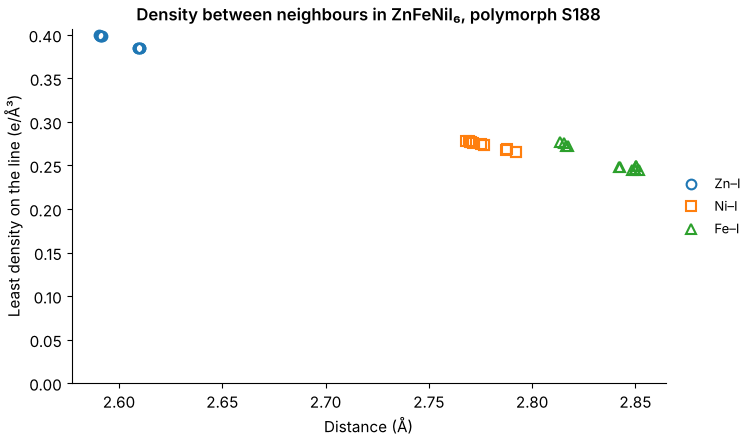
The least electron density on the straight line between each pair of neighbours, against their distance.

This is the density in e/Å³ along the densest contact of each pair of elements, against the share of the way from the first atom to the second.

| Share | Zn–I, 2.59 Å | Ni–I, 2.77 Å | Fe–I, 2.81 Å |
| --- | --- | --- | --- |
| 0.15 | 21 | 13.9 | 13.2 |
| 0.20 | 6.65 | 4.44 | 4.76 |
| 0.25 | 2.25 | 1.47 | 1.67 |
| 0.30 | 0.939 | 0.602 | 0.677 |
| 0.35 | 0.532 | 0.345 | 0.366 |
| 0.40 | 0.413 | 0.28 | 0.282 |
| 0.45 | 0.405 | 0.292 | 0.286 |
| 0.50 | 0.459 | 0.347 | 0.336 |
| 0.55 | 0.563 | 0.445 | 0.429 |
| 0.60 | 0.726 | 0.599 | 0.576 |
| 0.65 | 0.994 | 0.834 | 0.8 |
| 0.70 | 1.59 | 1.28 | 1.21 |
| 0.75 | 3.5 | 2.57 | 2.39 |
| 0.80 | 10.3 | 7.56 | 6.99 |
| 0.85 | 28 | 23.5 | 22.4 |

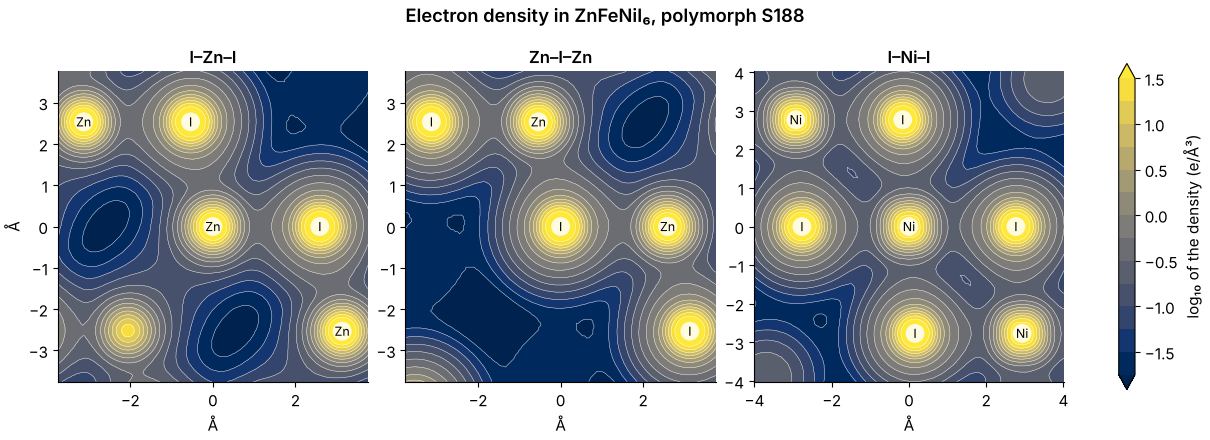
The density of all electrons in planes through I–Zn–I, Zn–I–Zn and I–Ni–I, with contours a quarter of a decade apart. Atoms within 0.35 Å of a plane are labelled.

The electron localisation function, ELF, is near 1 where electrons pair, 0.5 in a uniform gas, and near 0 between closed shells. It was found from the smooth valence orbitals, as the mean of the two spins', on a grid of 24×42×126 points, so it is only qualitative near a nucleus, and means nothing inside the cores. These are its values along the same lines.

| Share | Zn–I | Ni–I | Fe–I |
| --- | --- | --- | --- |
| 0.25 | 0.13 | 0.18 | 0.39 |
| 0.30 | 0.18 | 0.10 | 0.18 |
| 0.35 | 0.19 | 0.08 | 0.13 |
| 0.40 | 0.24 | 0.18 | 0.27 |
| 0.45 | 0.46 | 0.44 | 0.49 |
| 0.50 | 0.70 | 0.69 | 0.69 |
| 0.55 | 0.82 | 0.83 | 0.82 |
| 0.60 | 0.86 | 0.88 | 0.87 |
| 0.65 | 0.86 | 0.89 | 0.89 |
| 0.70 | 0.84 | 0.88 | 0.87 |
| 0.75 | 0.79 | 0.85 | 0.84 |

| Pair | Mean ELF where the density is least |
| --- | --- |
| Zn–I | 0.35 |
| Ni–I | 0.22 |
| Fe–I | 0.27 |

Its maxima above 0.6 that lie over 0.45 Å from every nucleus mark bonding pairs, lone pairs, or the closed outer shell of an anion or a cation. One this close to a heavy atom can lie inside its core. In a void with almost no density the function is unreliable. Those over 0.5 Å beyond the nearest atom's covalent radius aren't listed. This is the highest beside each site.

| Nearest site | ELF | Fractional position | Distance (Å) | Next nearest | Its distance (Å) |
| --- | --- | --- | --- | --- | --- |
| I8 | 0.92 | 0.500 0.524 0.429 | 0.99 | Zn2 | 3.00 |
| I10 | 0.92 | 0.792 0.786 0.603 | 0.94 | Zn1 | 2.99 |
| I9 | 0.92 | 0.792 0.214 0.405 | 0.91 | Zn2 | 3.00 |
| I3 | 0.92 | 0.500 0.476 0.579 | 1.01 | Zn1 | 3.06 |
| I12 | 0.92 | 0.500 0.929 0.714 | 1.01 | Ni1 | 3.40 |
| I1 | 0.92 | 0.000 0.452 0.714 | 1.03 | I3 | 3.34 |
| I7 | 0.92 | 0.000 0.690 0.960 | 1.03 | I5 | 3.41 |
| I2 | 0.92 | 0.500 0.167 0.960 | 1.03 | I5 | 3.39 |
| I6 | 0.91 | 0.000 0.548 0.286 | 0.96 | I8 | 3.39 |
| I4 | 0.91 | 0.000 0.357 0.040 | 0.93 | Fe2 | 3.30 |
| I11 | 0.91 | 0.542 0.071 0.286 | 0.94 | Fe1 | 3.39 |
| I5 | 0.91 | 0.500 0.857 0.040 | 0.94 | Fe1 | 3.32 |
| Fe1 | 0.68 | 0.042 0.000 0.167 | 0.47 | I11 | 2.53 |
| Fe2 | 0.68 | 0.458 0.500 0.159 | 0.47 | I5 | 2.48 |

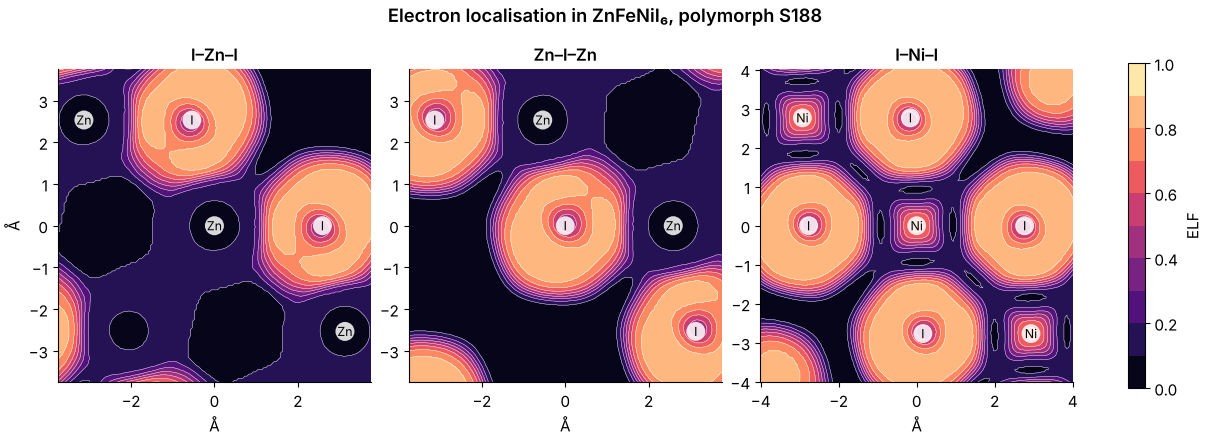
The electron localisation function of the valence electrons in planes through I–Zn–I, Zn–I–Zn and I–Ni–I. Atoms within 0.35 Å of a plane are labelled, and values inside their cores mean nothing. Any specks or ragged edges where the density is low are numerical noise.

VASP averages an electron's electrostatic energy in the smooth density over a small sphere round each nucleus. Between atoms of one element, a lower energy tends to bind the core electrons more tightly. It isn't a core level, which also feels exchange and correlation, and the true shape of the atom's own shells inside its sphere. So calculated core levels can split by more or less. These are VASP's values in eV, with the atoms in order of atomic number.

```
 average (electrostatic) potential at core
       1 -92.8155       2 -92.8465       3 -90.6779       4 -90.7013       5 -70.3224
       6 -70.3254       7 -97.0481       8 -97.0461       9 -96.9339      10 -97.0166
      11 -96.9199      12 -97.0087      13 -97.0453      14 -96.9376      15 -96.8173
      16 -96.8149      17 -96.9229      18 -97.0350
```

| Site | Energy at the core (eV) | Below the element's mean (eV) | Madelung potential of the Bader charges (V) | Of the nominal charges (V) |
| --- | --- | --- | --- | --- |
| Zn1 | -70.322 | 0.00 | -5.42 | -13.08 |
| Zn2 | -70.325 | 0.00 | -5.41 | -13.08 |
| Fe1 | -92.816 | -0.02 | -6.45 | -12.91 |
| Fe2 | -92.847 | +0.02 | -6.52 | -13.05 |
| Ni1 | -90.678 | -0.01 | -5.94 | -14.22 |
| Ni2 | -90.701 | +0.01 | -5.90 | -14.07 |
| I1 | -97.048 | +0.09 | +3.47 | +9.01 |
| I2 | -97.046 | +0.08 | +3.56 | +9.20 |
| I3 | -96.934 | -0.03 | +3.09 | +8.52 |
| I4 | -97.017 | +0.05 | +5.39 | +9.41 |
| I5 | -96.920 | -0.04 | +5.38 | +9.39 |
| I6 | -97.009 | +0.05 | +5.32 | +9.22 |
| I7 | -97.045 | +0.08 | +3.56 | +9.21 |
| I8 | -96.938 | -0.02 | +3.11 | +8.54 |
| I9 | -96.817 | -0.14 | +3.35 | +9.03 |
| I10 | -96.815 | -0.15 | +3.34 | +9.02 |
| I11 | -96.923 | -0.04 | +5.45 | +9.57 |
| I12 | -97.035 | +0.07 | +3.60 | +9.36 |

The Madelung potentials are Ewald sums over point charges at the other nuclei. A higher one binds electrons more tightly, but it leaves out the atom's own charge and the shapes of its neighbours, so it need not follow small shifts. Their energy, E = ½ Σ qV, is -1.51 eV per atom with the Bader charges and -7.51 with the nominal ones.

## Thermal expansion and heat capacity of polymorph S188

The phonons here are calculated in the learned interatomic potential that was used for the structure search.

A harmonic crystal doesn't expand. A real one does because its frequencies change with strain, so that straining it can lower the phonons' free energy at the cost of some elastic energy. Two routes are taken. The first expands to first order about the static structure, which gives every direction. The second finds the least of the free energy over several volumes, which also gives the bulk modulus against temperature, but it keeps the static shape of the cell at each volume. Neither includes the change of frequency that the phonons' own amplitudes bring.

### Polymorph S188

The structure (P1, 18 atoms) was taken from DFT and relaxed again in the learned potential, since phonons need a structure at rest in the forces that are used. Its volume went from 32.356 to 31.755 Å³ per atom, a change of −1.9%, and the furthest that an atom moved within the cell was 0.042 Å. The conventional cell is then a = 4.023, b = 7.011 and c = 20.440 Å, with α = 97.4°, β = 90.0° and γ = 90.0°.

The force constants come from moving each of the 18 atoms of the primitive cell by ±0.02 Å along three axes, in a supercell of 216 atoms whose shortest repeat is 18.5 Å. On a mesh of 20×12×4 wave vectors, which avoids Γ, the frequencies reach 6.88 THz and average 3.12 THz. The lowest is 0.13 THz, so none is imaginary.

The mesh's modes are spread as follows, per atom of the crystal. Each mode is divided among the elements by their shares of its kinetic energy.

| Frequency (THz) | All | Fe | Ni | Zn | I |
| --- | --- | --- | --- | --- | --- |
| 0.00 to 0.23 | 0.0014 | 0.0001 | 0.0001 | 0.0001 | 0.0011 |
| 0.23 to 0.46 | 0.0097 | 0.0006 | 0.0005 | 0.0008 | 0.0078 |
| 0.46 to 0.69 | 0.0317 | 0.0016 | 0.0012 | 0.0036 | 0.0253 |
| 0.69 to 0.92 | 0.0704 | 0.0029 | 0.0021 | 0.0104 | 0.0550 |
| 0.92 to 1.15 | 0.1102 | 0.0047 | 0.0040 | 0.0126 | 0.0890 |
| 1.15 to 1.38 | 0.1243 | 0.0059 | 0.0037 | 0.0113 | 0.1034 |
| 1.38 to 1.60 | 0.1403 | 0.0073 | 0.0044 | 0.0129 | 0.1158 |
| 1.60 to 1.83 | 0.1698 | 0.0116 | 0.0053 | 0.0167 | 0.1363 |
| 1.83 to 2.06 | 0.1745 | 0.0122 | 0.0059 | 0.0140 | 0.1424 |
| 2.06 to 2.29 | 0.2453 | 0.0102 | 0.0063 | 0.0137 | 0.2150 |
| 2.29 to 2.52 | 0.2690 | 0.0095 | 0.0059 | 0.0067 | 0.2468 |
| 2.52 to 2.75 | 0.1208 | 0.0064 | 0.0035 | 0.0041 | 0.1068 |
| 2.75 to 2.98 | 0.1039 | 0.0081 | 0.0023 | 0.0003 | 0.0933 |
| 2.98 to 3.21 | 0.0556 | 0.0003 | 0.0046 | 0.0000 | 0.0507 |
| 3.21 to 3.44 | 0.1444 | 0.0009 | 0.0037 | 0.0000 | 0.1398 |
| 3.44 to 3.67 | 0.1296 | 0.0002 | 0.0006 | 0.0002 | 0.1285 |
| 3.67 to 3.90 | 0.0394 | 0.0000 | 0.0001 | 0.0018 | 0.0374 |
| 3.90 to 4.13 | 0.2609 | 0.0848 | 0.0778 | 0.0032 | 0.0951 |
| 4.13 to 4.36 | 0.1433 | 0.0387 | 0.0607 | 0.0015 | 0.0425 |
| 4.36 to 4.59 | 0.0723 | 0.0234 | 0.0349 | 0.0001 | 0.0140 |
| 4.59 to 4.81 | 0.1082 | 0.0157 | 0.0282 | 0.0309 | 0.0334 |
| 4.81 to 5.04 | 0.0840 | 0.0199 | 0.0507 | 0.0004 | 0.0131 |
| 5.04 to 5.27 | 0.1039 | 0.0374 | 0.0259 | 0.0172 | 0.0235 |
| 5.27 to 5.50 | 0.0602 | 0.0273 | 0.0007 | 0.0165 | 0.0157 |
| 5.50 to 5.73 | 0.0639 | 0.0031 | 0.0001 | 0.0392 | 0.0214 |
| 5.73 to 5.96 | 0.0676 | 0.0003 | 0.0001 | 0.0464 | 0.0207 |
| 5.96 to 6.19 | 0.0269 | 0.0002 | 0.0001 | 0.0185 | 0.0081 |
| 6.19 to 6.42 | 0.0139 | 0.0001 | 0.0000 | 0.0102 | 0.0036 |
| 6.42 to 6.65 | 0.0389 | 0.0000 | 0.0000 | 0.0281 | 0.0108 |
| 6.65 to 6.88 | 0.0157 | 0.0000 | 0.0000 | 0.0121 | 0.0037 |

#### Heat capacity and entropy

With x = hν/kT, a mode adds k·x²eˣ/(eˣ − 1)² to the heat capacity, k[x/(eˣ − 1) − ln(1 − e⁻ˣ)] to the entropy, and hν/2 + kT ln(1 − e⁻ˣ) to the free energy. These are averaged over the mesh, and given per atom. The mean square frequency is 11.98 THz², which corresponds to a Debye temperature of (h/k)·√(5⟨ν²⟩/3) = 214 K.

| T (K) | Free energy (meV) | Energy (meV) | Entropy (k) | Cv (k) | Cv (J/(g K)) |
| --- | --- | --- | --- | --- | --- |
| 0 | 19.37 | 19.37 | 0.0000 | 0.0000 | 0.0000 |
| 30 | 19.01 | 20.18 | 0.4539 | 0.8718 | 0.0693 |
| 40 | 18.49 | 21.10 | 0.7594 | 1.2612 | 0.1003 |
| 50 | 17.69 | 22.34 | 1.0771 | 1.5870 | 0.1262 |
| 75 | 14.54 | 26.41 | 1.8363 | 2.1402 | 0.1701 |
| 100 | 9.85 | 31.38 | 2.4978 | 2.4439 | 0.1943 |
| 125 | 3.85 | 36.85 | 3.0635 | 2.6174 | 0.2081 |
| 150 | −3.29 | 42.61 | 3.5508 | 2.7230 | 0.2165 |
| 200 | −20.38 | 54.62 | 4.3519 | 2.8373 | 0.2255 |
| 250 | −40.56 | 66.98 | 4.9918 | 2.8937 | 0.2300 |
| 300 | −63.24 | 79.52 | 5.5224 | 2.9253 | 0.2325 |
| 350 | −88.04 | 92.17 | 5.9749 | 2.9448 | 0.2341 |
| 400 | −114.65 | 104.89 | 6.3690 | 2.9575 | 0.2351 |
| 450 | −142.86 | 117.65 | 6.7179 | 2.9663 | 0.2358 |
| 500 | −172.49 | 130.45 | 7.0308 | 2.9727 | 0.2363 |
| 600 | −235.48 | 156.10 | 7.5736 | 2.9810 | 0.2370 |
| 700 | −302.78 | 181.81 | 8.0335 | 2.9860 | 0.2374 |
| 800 | −373.76 | 207.56 | 8.4324 | 2.9893 | 0.2376 |
| 900 | −447.97 | 233.33 | 8.7846 | 2.9915 | 0.2378 |
| 1000 | −525.06 | 259.11 | 9.0999 | 2.9931 | 0.2379 |

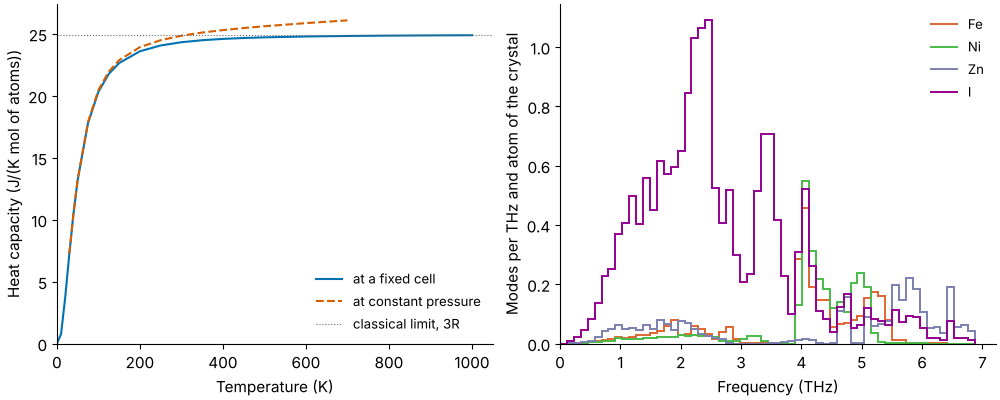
The lattice's heat capacity in S188 (left), and the density of the phonons from which it comes, divided among the elements by their shares of each mode's kinetic energy (right). The curve at constant pressure ends before the strain from warming passes 1.7% in the mean or 3% in one direction.

#### Stiffness

The cell was strained by ±0.6% in each of the six Voigt directions, with shears as engineering strains, and its atoms were relaxed each time. x, y and z are the Cartesian axes in which the conventional cell's unit vectors are a = (−1.000, 0.000, 0.001), b = (0.000, 1.000, 0.004), c = (−0.001, −0.126, −0.992). Stresses are in GPa, and positive in tension.

| Strain | xx | yy | zz | yz | xz | xy | Energy (meV/atom) | Largest shift (Å) |
| --- | --- | --- | --- | --- | --- | --- | --- | --- |
| +xx | 0.359 | 0.112 | 0.040 | 0.011 | 0.000 | 0.000 | 0.215 | 0.009 |
| −xx | −0.376 | −0.113 | −0.042 | −0.013 | 0.000 | 0.000 | 0.222 | 0.008 |
| +yy | 0.110 | 0.330 | 0.042 | −0.004 | 0.000 | 0.000 | 0.198 | 0.010 |
| −yy | −0.115 | −0.345 | −0.044 | 0.005 | 0.000 | 0.000 | 0.204 | 0.010 |
| +zz | 0.039 | 0.041 | 0.132 | 0.004 | 0.000 | 0.000 | 0.080 | 0.016 |
| −zz | −0.043 | −0.045 | −0.147 | −0.005 | 0.000 | 0.000 | 0.086 | 0.015 |
| +yz | 0.012 | −0.005 | 0.003 | 0.039 | 0.000 | 0.000 | 0.023 | 0.010 |
| −yz | −0.012 | 0.005 | −0.006 | −0.037 | 0.000 | 0.000 | 0.022 | 0.010 |
| +xz | 0.000 | 0.000 | −0.002 | −0.001 | 0.037 | 0.011 | 0.022 | 0.011 |
| −xz | 0.000 | 0.000 | −0.002 | −0.001 | −0.037 | −0.011 | 0.022 | 0.011 |
| +xy | 0.000 | −0.002 | 0.000 | 0.000 | 0.011 | 0.106 | 0.063 | 0.008 |
| −xy | 0.000 | −0.002 | 0.000 | 0.000 | −0.011 | −0.106 | 0.063 | 0.008 |

Each column of the stiffness is the difference between two such stresses over 0.012. So C₁₁ = (0.359 − (−0.376))/0.012 = 61.3 GPa. Making the matrix symmetric and giving it the relaxed structure's symmetry changes no entry by more than 0.1 GPa.

| C (GPa) | xx | yy | zz | yz | xz | xy |
| --- | --- | --- | --- | --- | --- | --- |
| xx | 61.3 | 18.7 | 6.8 | 2.0 | 0.0 | 0.0 |
| yy | 18.7 | 56.2 | 7.2 | −0.8 | 0.0 | 0.0 |
| zz | 6.8 | 7.2 | 23.2 | 0.8 | 0.0 | 0.0 |
| yz | 2.0 | −0.8 | 0.8 | 6.3 | 0.0 | 0.0 |
| xz | 0.0 | 0.0 | 0.0 | 0.0 | 6.1 | 1.8 |
| xy | 0.0 | 0.0 | 0.0 | 0.0 | 1.8 | 17.7 |

Its least eigenvalue is 5.9 GPa, so it resists every strain. Its inverse is the compliance S, and one over the sum of S's upper left nine entries is the static bulk modulus under even pressure, 17.7 GPa.

#### Grüneisen parameters

The force constants were calculated again in each of the twelve strained cells. A mode with eigenvector e and angular frequency ω then has γᵢ = −⟨e|∂D/∂εᵢ|e⟩/(2ω²) = −∂ln ω/∂εᵢ, where D is the dynamical matrix, and its volume parameter is the mean of γ along x, y and z. The optical modes at Γ are these. Each tensor is given the relaxed structure's symmetry, since a supercell can have less. Modes within 0.005 THz share their mean. No separate long-range electric term is added to the phonons, so the splitting of longitudinal from transverse optical modes is missing at Γ and rough near it.

| Mode | THz | Mostly | γ xx | γ yy | γ zz | γ volume |
| --- | --- | --- | --- | --- | --- | --- |
| 4 | 0.45 | I 80% | 1.11 | 1.65 | 7.69 | 3.48 |
| 5 | 0.45 | I 81% | 2.51 | 2.31 | 8.52 | 4.45 |
| 6 | 0.47 | I 80% | 1.70 | 1.77 | 7.61 | 3.69 |
| 7 | 0.47 | I 80% | 1.19 | 1.59 | 7.52 | 3.43 |
| 8 | 0.78 | I 75% | −1.00 | −0.30 | 0.80 | −0.17 |
| 9 | 0.84 | I 83% | 2.52 | 1.19 | 9.38 | 4.36 |
| 10 | 0.89 | I 78% | 2.57 | 2.45 | 8.60 | 4.54 |
| 11 | 1.00 | I 82% | 1.40 | 1.50 | 6.45 | 3.12 |
| 12 | 1.10 | I 86% | 0.36 | 3.82 | 0.82 | 1.67 |
| 13 | 1.56 | I 82% | −0.07 | 1.47 | 0.13 | 0.51 |
| 14 | 1.72 | I 80% | 0.37 | 0.21 | 0.50 | 0.36 |
| 15 | 1.74 | I 88% | 0.21 | 1.33 | 0.55 | 0.70 |
| 16 | 1.86 | I 75% | −0.14 | −0.18 | 0.30 | −0.01 |
| 17 | 1.92 | I 74% | 0.59 | 1.25 | 0.68 | 0.84 |
| 18 | 2.02 | I 100% | 1.67 | 2.72 | 0.67 | 1.68 |
| 19 | 2.07 | I 99% | 0.24 | 1.20 | 1.01 | 0.82 |
| 20 | 2.09 | I 99% | 1.74 | 0.78 | 0.98 | 1.17 |
| 21 | 2.10 | I 78% | 0.44 | 1.64 | 1.11 | 1.06 |
| 22 | 2.14 | I 100% | 2.35 | 2.05 | 1.17 | 1.86 |
| 23 | 2.21 | I 82% | 0.63 | 1.57 | 0.60 | 0.93 |
| 24 | 2.23 | I 100% | −0.09 | 2.19 | 1.11 | 1.07 |
| 25 | 2.27 | I 97% | 1.53 | 0.14 | 0.98 | 0.88 |
| 26 | 2.31 | I 85% | −0.06 | 0.39 | 0.71 | 0.35 |
| 27 | 2.39 | I 99% | 0.03 | 2.91 | 1.04 | 1.33 |
| 28 | 2.51 | I 99% | 0.38 | 2.08 | 1.13 | 1.19 |
| 29 | 2.70 | I 68% | −0.01 | −0.26 | 0.41 | 0.05 |
| 30 | 3.35 | I 91% | 0.42 | 0.09 | 0.49 | 0.34 |
| 31 | 3.44 | I 100% | 0.65 | 0.69 | 0.64 | 0.66 |
| 32 | 3.51 | I 100% | 0.85 | 1.59 | 0.40 | 0.95 |
| 33 | 3.58 | I 100% | 0.82 | 1.48 | 0.50 | 0.93 |
| 34 | 3.69 | I 100% | 0.66 | 0.71 | 0.75 | 0.71 |
| 35 | 3.80 | I 99% | 1.03 | 1.22 | 0.51 | 0.92 |
| 36 | 3.99 | Ni 81% | −0.41 | 5.42 | 0.48 | 1.83 |
| 37 | 4.02 | Fe 77% | 1.37 | 1.74 | 0.56 | 1.22 |
| 38 | 4.02 | Fe 80% | 1.37 | 1.74 | 0.56 | 1.22 |
| 39 | 4.08 | I 77% | 0.65 | 2.26 | 0.56 | 1.16 |
| 40 | 4.08 | I 57% | 0.65 | 2.26 | 0.56 | 1.16 |
| 41 | 4.10 | Fe 69% | 2.80 | 0.65 | 0.72 | 1.39 |
| 42 | 4.13 | Ni 71% | 4.43 | 0.47 | 0.60 | 1.83 |
| 43 | 4.19 | Ni 80% | −0.05 | 4.64 | 0.45 | 1.68 |
| 44 | 4.30 | Ni 80% | 4.27 | 0.15 | 0.56 | 1.66 |
| 45 | 4.76 | Zn 51% | 0.81 | 1.65 | 0.29 | 0.92 |
| 46 | 5.07 | Zn 60% | 0.89 | 1.03 | 0.55 | 0.82 |
| 47 | 5.12 | Zn 61% | 0.87 | 1.03 | 0.55 | 0.82 |
| 48 | 5.13 | Ni 89% | 1.57 | 0.96 | 0.21 | 0.91 |
| 49 | 5.28 | Ni 79% | 1.29 | 1.01 | 0.15 | 0.82 |
| 50 | 5.47 | Fe 85% | 1.30 | 0.31 | 0.28 | 0.63 |
| 51 | 5.70 | Zn 70% | 0.49 | −0.05 | 0.19 | 0.21 |
| 52 | 5.74 | Fe 78% | 1.31 | 1.13 | 0.07 | 0.84 |
| 53 | 6.47 | Zn 72% | 1.11 | 1.02 | 0.15 | 0.76 |
| 54 | 6.67 | Zn 78% | 1.08 | 0.34 | 0.27 | 0.56 |

Over the whole mesh, with the branches numbered by frequency at each wave vector:

| Branch | Range (THz) | Mean γ | Its standard deviation | Heat capacity at 300 K (k) | Mostly |
| --- | --- | --- | --- | --- | --- |
| 1 | 0.13 to 1.02 | 1.84 | 0.80 | 0.999 | I 75% |
| 2 | 0.18 to 1.29 | 1.47 | 0.55 | 0.998 | I 85% |
| 3 | 0.28 to 1.55 | 1.56 | 0.61 | 0.997 | I 80% |
| 4 | 0.39 to 1.61 | 1.69 | 0.59 | 0.997 | I 83% |
| 5 | 0.42 to 1.69 | 1.55 | 0.70 | 0.997 | I 80% |
| 6 | 0.51 to 1.76 | 1.58 | 0.77 | 0.996 | I 81% |
| 7 | 0.55 to 1.82 | 1.41 | 0.61 | 0.996 | I 82% |
| 8 | 0.63 to 1.90 | 1.31 | 0.65 | 0.995 | I 83% |
| 9 | 0.81 to 2.03 | 1.26 | 0.52 | 0.995 | I 81% |
| 10 | 0.90 to 2.08 | 1.32 | 0.66 | 0.994 | I 81% |
| 11 | 1.00 to 2.17 | 1.26 | 0.58 | 0.994 | I 82% |
| 12 | 1.10 to 2.21 | 1.10 | 0.45 | 0.993 | I 80% |
| 13 | 1.39 to 2.25 | 0.83 | 0.35 | 0.992 | I 82% |
| 14 | 1.50 to 2.28 | 1.01 | 0.33 | 0.992 | I 85% |
| 15 | 1.61 to 2.32 | 1.09 | 0.33 | 0.991 | I 85% |
| 16 | 1.64 to 2.35 | 1.08 | 0.34 | 0.991 | I 86% |
| 17 | 1.67 to 2.39 | 1.09 | 0.34 | 0.990 | I 85% |
| 18 | 1.69 to 2.43 | 1.11 | 0.28 | 0.990 | I 86% |
| 19 | 1.94 to 2.49 | 1.12 | 0.34 | 0.990 | I 86% |
| 20 | 2.06 to 2.52 | 1.06 | 0.27 | 0.989 | I 87% |
| 21 | 2.09 to 2.55 | 1.12 | 0.25 | 0.989 | I 91% |
| 22 | 2.14 to 2.57 | 1.15 | 0.27 | 0.988 | I 92% |
| 23 | 2.18 to 2.66 | 1.08 | 0.26 | 0.988 | I 92% |
| 24 | 2.22 to 2.68 | 1.07 | 0.27 | 0.987 | I 91% |
| 25 | 2.28 to 2.80 | 1.00 | 0.27 | 0.986 | I 91% |
| 26 | 2.32 to 2.86 | 0.79 | 0.21 | 0.985 | I 91% |
| 27 | 2.40 to 2.94 | 0.79 | 0.21 | 0.984 | I 90% |
| 28 | 2.50 to 3.05 | 0.79 | 0.22 | 0.983 | I 91% |
| 29 | 2.70 to 3.33 | 0.60 | 0.20 | 0.981 | I 89% |
| 30 | 3.01 to 3.35 | 0.54 | 0.15 | 0.978 | I 91% |
| 31 | 3.28 to 3.51 | 0.71 | 0.10 | 0.976 | I 99% |
| 32 | 3.31 to 3.52 | 0.83 | 0.10 | 0.976 | I 99% |
| 33 | 3.35 to 3.58 | 0.80 | 0.11 | 0.974 | I 99% |
| 34 | 3.50 to 3.68 | 0.70 | 0.09 | 0.973 | I 99% |
| 35 | 3.59 to 3.95 | 0.70 | 0.10 | 0.971 | I 95% |
| 36 | 3.93 to 4.06 | 1.42 | 0.31 | 0.967 | Fe 50% |
| 37 | 3.96 to 4.06 | 1.30 | 0.45 | 0.966 | I 42% |
| 38 | 4.00 to 4.10 | 1.45 | 0.32 | 0.966 | Fe 41% |
| 39 | 4.03 to 4.13 | 1.57 | 0.29 | 0.965 | Ni 38% |
| 40 | 4.06 to 4.21 | 1.48 | 0.39 | 0.965 | Ni 44% |
| 41 | 4.12 to 4.46 | 1.35 | 0.25 | 0.962 | Fe 47% |
| 42 | 4.14 to 4.54 | 1.42 | 0.23 | 0.961 | Ni 61% |
| 43 | 4.17 to 4.67 | 1.28 | 0.23 | 0.959 | Ni 46% |
| 44 | 4.21 to 4.75 | 1.13 | 0.28 | 0.958 | Ni 39% |
| 45 | 4.54 to 4.86 | 0.91 | 0.14 | 0.954 | Zn 36% |
| 46 | 4.62 to 5.08 | 0.99 | 0.11 | 0.951 | Ni 65% |
| 47 | 4.71 to 5.14 | 0.91 | 0.08 | 0.949 | Ni 54% |
| 48 | 4.85 to 5.39 | 0.81 | 0.12 | 0.947 | Fe 45% |
| 49 | 5.00 to 5.43 | 0.73 | 0.07 | 0.944 | Fe 59% |
| 50 | 5.16 to 5.58 | 0.68 | 0.13 | 0.940 | Zn 49% |
| 51 | 5.26 to 5.72 | 0.64 | 0.12 | 0.937 | Zn 52% |
| 52 | 5.69 to 5.99 | 0.55 | 0.16 | 0.930 | Zn 69% |
| 53 | 5.79 to 6.45 | 0.66 | 0.13 | 0.926 | Zn 69% |
| 54 | 6.41 to 6.88 | 0.64 | 0.07 | 0.913 | Zn 73% |

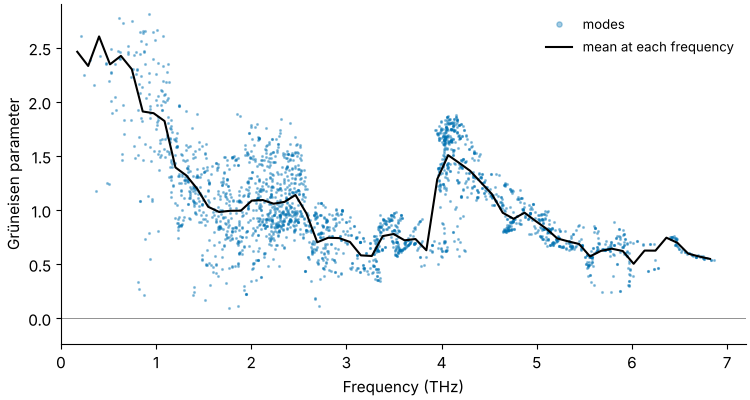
The volume Grüneisen parameters of 2,500 modes of S188 picked at random from the mesh, of which 21 lie outside the plot. A positive one softens as the crystal swells. Modes with a negative one hold 0.0% of the heat capacity at 300 K.

#### Expansion to first order

Warming at a fixed cell builds up a thermal pressure, positive in compression, whose slope with temperature is Σ c·γᵢ/V over the modes, where c is a mode's heat capacity. Letting the cell yield turns that into α = S·Σ c·γ/V. At 300 K, Cv = 2.9253 k per atom and V = 31.755 Å³ per atom, so Cv/V = 1.2719 MPa/K.

| Direction | γ, weighted by heat capacity | Thermal pressure's slope (MPa/K) | α (10⁻⁶/K) |
| --- | --- | --- | --- |
| xx | 1.170 | 1.488 | 15.13 |
| yy | 1.230 | 1.565 | 17.84 |
| zz | 0.853 | 1.085 | 37.19 |
| yz | −0.032 | −0.041 | −13.61 |
| xz | 0.000 | 0.000 | 0.02 |
| xy | 0.000 | 0.000 | −0.01 |

The first three add up to a volume coefficient of 70.2×10⁻⁶/K, and the shears are engineering strains. The tensor's principal values are 15.1, 15.7, 39.3×10⁻⁶/K. Zero-point motion alone swells the static cell by 0.43% in volume. The heat capacity at constant pressure adds T·V·α·C·α, which is 0.0630 k per atom at 300 K.

| T (K) | γ = αBV/Cv | α along a (10⁻⁶/K) | along b | along c | α volume | Volume over the static one (%) | Cp (J/(K mol of atoms)) |
| --- | --- | --- | --- | --- | --- | --- | --- |
| 30 | 1.402 | 3.16 | 4.49 | 20.84 | 30.08 | 0.472 | 7.258 |
| 40 | 1.247 | 5.26 | 6.97 | 24.62 | 38.70 | 0.507 | 10.507 |
| 50 | 1.162 | 7.10 | 9.12 | 27.21 | 45.41 | 0.549 | 13.230 |
| 75 | 1.065 | 10.36 | 12.78 | 30.89 | 56.10 | 0.677 | 17.876 |
| 100 | 1.025 | 12.19 | 14.75 | 32.65 | 61.68 | 0.825 | 20.452 |
| 125 | 1.006 | 13.25 | 15.86 | 33.60 | 64.78 | 0.984 | 21.947 |
| 150 | 0.994 | 13.89 | 16.53 | 34.16 | 66.65 | 1.148 | 22.875 |
| 200 | 0.983 | 14.59 | 17.24 | 34.74 | 68.64 | 1.487 | 23.924 |
| 250 | 0.977 | 14.94 | 17.59 | 35.03 | 69.62 | 1.833 | 24.489 |
| 300 | 0.974 | 15.13 | 17.79 | 35.19 | 70.16 | 2.182 | 24.847 |
| 350 | 0.973 | 15.25 | 17.91 | 35.29 | 70.50 | 2.534 | 25.102 |
| 400 | 0.971 | 15.33 | 17.99 | 35.35 | 70.72 | 2.887 | 25.301 |
| 450 | 0.971 | 15.39 | 18.04 | 35.39 | 70.87 | 3.241 | 25.467 |
| 500 | 0.970 | 15.42 | 18.08 | 35.42 | 70.98 | 3.596 | 25.611 |
| 600 | 0.969 | 15.48 | 18.13 | 35.47 | 71.12 | 4.306 | 25.864 |
| 700 | 0.969 | 15.51 | 18.16 | 35.49 | 71.20 | 5.018 | 26.089 |

Under 30 K the mesh is too coarse for the few modes that count. By 800 K the strain from warming has passed 1.7% in the mean or 3% in one direction, and a theory of first order gives no value.

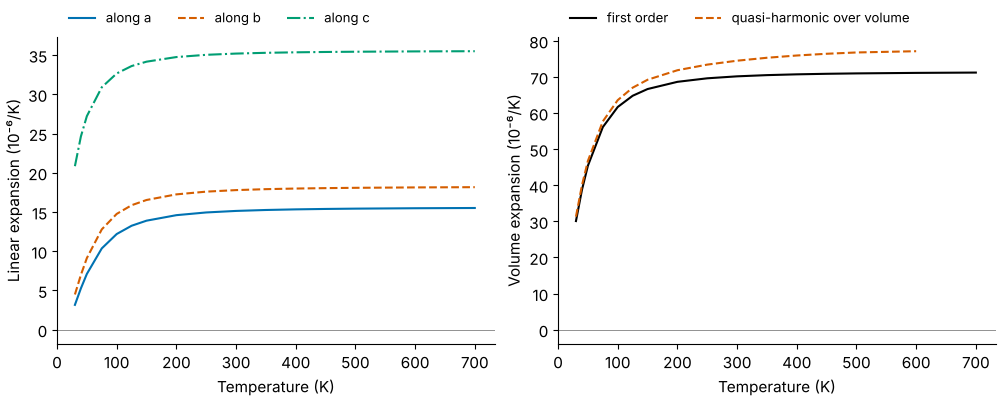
The coefficients of thermal expansion of S188, along the conventional cell's axes to first order (left) and of its volume (right). The first-order curves end before the strain from warming passes 1.7% in the mean or 3% in one direction. The quasi-harmonic curve ends where its least free energy leaves the volumes in the fit, or at 1,000 K.

#### The quasi-harmonic approximation over volume

At each of these volumes the cell's shape and the atoms were relaxed in the static potential, and the phonons were calculated again. Energies are in meV per atom, the static one being measured from the static minimum.

| Change (%) | Volume (Å³/atom) | Static energy | Static pressure (GPa) | Lowest mode (THz) | Mean (THz) | Phonons' free energy at 0 K | 300 K | 600 K | 900 K | In the fit |
| --- | --- | --- | --- | --- | --- | --- | --- | --- | --- | --- |
| −3.5 | 30.644 | 2.45 | 0.753 | 0.15 | 3.220 | 19.98 | −60.38 | −229.83 | −439.52 | yes |
| −2.0 | 31.120 | 0.76 | 0.396 | 0.15 | 3.176 | 19.70 | −61.65 | −232.34 | −443.27 | yes |
| −1.0 | 31.437 | 0.18 | 0.187 | 0.14 | 3.149 | 19.53 | −62.46 | −233.94 | −445.66 | yes |
| 0.0 | 31.755 | 0.00 | 0.000 | 0.13 | 3.123 | 19.37 | −63.24 | −235.48 | −447.97 | yes |
| 1.0 | 32.073 | 0.17 | −0.166 | 0.13 | 3.100 | 19.23 | −63.99 | −236.95 | −450.18 | yes |
| 2.0 | 32.390 | 0.65 | −0.312 | 0.12 | 3.078 | 19.10 | −64.71 | −238.37 | −452.30 | yes |
| 3.5 | 32.866 | 1.86 | −0.494 | 0.11 | 3.050 | 18.92 | −65.71 | −240.35 | −455.26 | yes |
| 5.0 | 33.343 | 3.54 | −0.627 | 0.09 | 3.026 | 18.77 | −66.64 | −242.18 | −457.99 | yes |
| 7.0 | 33.978 | 2.31 | −0.113 | 0.10 | 3.104 | 19.26 | −64.74 | −238.47 | −452.46 | no |
| 9.5 | 34.772 | 3.44 | −0.334 | 0.09 | 3.071 | 19.05 | −65.87 | −240.67 | −455.74 | no |

Modes that are imaginary or under 0.1 THz are left out of the sums, and take their entropy with them. So the fit uses the longest run of volumes round the static one in which a real lowest mode keeps a third of its frequency, the share that is left out changes by under 0.05%, the cell relaxed, and the results lie on smooth curves.

The static energy is fitted by a third-order Birch–Murnaghan curve, which gives the calculated pressures within 0.02 GPa, and the phonons' free energy by a parabola, which misses it at 300 K by at most 0.006 meV per atom. Their sum F is least at the equilibrium volume. There B = V·∂²F/∂V², α = (∂s/∂V)/B with s the entropy, and Cp = Cv + T·V·B·α².

| T (K) | Volume (Å³/atom) | B (GPa) | α volume (10⁻⁶/K) | The same to first order | Cp (J/(K mol of atoms)) |
| --- | --- | --- | --- | --- | --- |
| 0 | 31.8892 | 17.3 | 0.0 | 0.0 | 0.000 |
| 50 | 31.9284 | 17.0 | 46.7 | 45.4 | 13.284 |
| 75 | 31.9702 | 16.8 | 57.7 | 56.1 | 17.926 |
| 100 | 32.0188 | 16.6 | 63.6 | 61.7 | 20.493 |
| 125 | 32.0714 | 16.4 | 67.0 | 64.8 | 21.978 |
| 150 | 32.1261 | 16.2 | 69.2 | 66.6 | 22.899 |
| 200 | 32.2401 | 15.8 | 71.9 | 68.6 | 23.933 |
| 250 | 32.3568 | 15.4 | 73.4 | 69.6 | 24.484 |
| 300 | 32.4770 | 15.0 | 74.5 | 70.2 | 24.827 |
| 350 | 32.5991 | 14.6 | 75.3 | 70.5 | 25.067 |
| 400 | 32.7226 | 14.3 | 75.9 | 70.7 | 25.249 |
| 450 | 32.8474 | 13.9 | 76.4 | 70.9 | 25.396 |
| 500 | 32.9736 | 13.6 | 76.8 | 71.0 | 25.518 |
| 600 | 33.2280 | 12.9 | 77.1 | 71.1 | 25.715 |

By 700 K the least free energy has left the volumes in the fit, and no value is given.

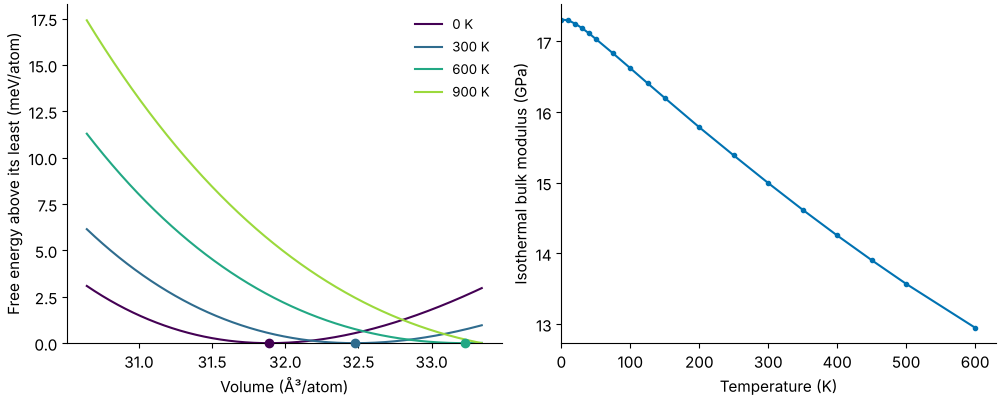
The fitted quasi-harmonic free energy of S188 against volume, each curve measured from its own lowest value, with a dot on each minimum that lies inside the range (left). The bulk modulus is the curvature at the minimum (right).

#### Error bars

The first-order calculation was repeated with a supercell of 108 atoms, a mesh of 14×8×2 and strains of ±1.0%. Its lowest mode is 0.22 THz. At 300 K the two runs give the following.

| Run | α along a (10⁻⁶/K) | along b | along c | α volume | γ = αBV/Cv | Static B (GPa) | Cp (J/(K mol of atoms)) | Entropy (J/(K mol of atoms)) |
| --- | --- | --- | --- | --- | --- | --- | --- | --- |
| Main | 15.13 | 17.79 | 35.19 | 70.16 | 0.97 | 17.66 | 24.85 | 45.92 |
| Repeated | 14.73 | 18.08 | 36.89 | 71.61 | 1.00 | 17.69 | 24.87 | 45.93 |

The fit over volume was repeated without an outer volume.

| Fit | B (GPa) | α volume (10⁻⁶/K) |
| --- | --- | --- |
| All volumes | 15.00 | 74.49 |
| Without the smallest | 14.99 | 74.50 |
| Without the largest | 15.21 | 73.74 |

The potential was tested against r²SCAN+rVV10 (with 2 of the cell's spins up and 2 down, and U = 2.20 eV on Fe and 2.30 eV on Ni, from the calculation of U) in a cell of 18 atoms of S188, at rest and with every atom moved at random by about 0.06 Å along each axis, one way and then the opposite way. The part of the forces that changes sign is harmonic, and the part that keeps its sign is anharmonic.

| Part | DFT's rms force (eV/Å) | The potential's over DFT's, by least squares | Rms miss |
| --- | --- | --- | --- |
| Harmonic | 0.3309 | 1.01 | 7% |
| Anharmonic | 0.0894 | 1.03 | 13% |

Scaling each set of constants to match DFT gives a further row. The expansion goes as the cubic constants over the square of the harmonic ones, γ as their plain ratio, B as the harmonic ones, and the entropy as −1.5R times their logarithm.

| Value | Source | Arithmetic | Change |
| --- | --- | --- | --- |
| Volume expansion, first order (10⁻⁶/K) | supercell, mesh and strain | 71.61 − 70.16 | 1.45 |
| Volume expansion, first order (10⁻⁶/K) | the two theories | 74.49 − 70.16 | 4.33 |
| Volume expansion, first order (10⁻⁶/K) | the overall force ratio to DFT | 70.16 × (1.01²/1.03 − 1) | −0.67 |
| Volume expansion, quasi-harmonic over volume (10⁻⁶/K) | the two theories | 70.16 − 74.49 | −4.33 |
| Volume expansion, quasi-harmonic over volume (10⁻⁶/K) | the fit's range | 73.74 − 74.49 | −0.75 |
| Volume expansion, quasi-harmonic over volume (10⁻⁶/K) | the overall force ratio to DFT | 74.49 × (1.01²/1.03 − 1) | −0.72 |
| Grüneisen parameter, αBV/Cv | supercell, mesh and strain | 1.00 − 0.97 | 0.03 |
| Grüneisen parameter, αBV/Cv | the two theories | 4.33 × 0.0139, which is BV/Cv in 10⁶ K | 0.06 |
| Grüneisen parameter, αBV/Cv | the overall force ratio to DFT | 0.97 × (1.01/1.03 − 1) | −0.02 |
| Cp (J/(K mol of atoms)) | supercell, mesh and strain | 24.87 − 24.85 | 0.02 |
| Cp (J/(K mol of atoms)) | the expansion's bar | 2 × 4.62/70.16 × 0.52, which is Cp − Cv | 0.07 |
| Vibrational entropy (J/(K mol of atoms)) | supercell, mesh and strain | 45.93 − 45.92 | 0.01 |
| Vibrational entropy (J/(K mol of atoms)) | the overall force ratio to DFT | 1.5R × ln 1.01 | 0.12 |
| Static bulk modulus (GPa) | supercell, mesh and strain | 17.69 − 17.66 | 0.03 |
| Static bulk modulus (GPa) | the overall force ratio to DFT | 17.66 × (1/1.01 − 1) | −0.17 |
| Bulk modulus, quasi-harmonic over volume (GPa) | the fit's range | 15.21 − 15.00 | 0.21 |
| Bulk modulus, quasi-harmonic over volume (GPa) | the overall force ratio to DFT | 15.00 × (1/1.01 − 1) | −0.15 |

A value's bar is the root of the sum of the squares of its changes, and at least one in the last place that is printed.

### The polymorph's values

| At 300 K | Value | Error bar | The bar covers |
| --- | --- | --- | --- |
| Volume expansion, first order (10⁻⁶/K) | 70.2 | ±4.6 | supercell, mesh and strain; the two theories; the overall force ratio to DFT |
| Volume expansion, quasi-harmonic over volume (10⁻⁶/K) | 74.5 | ±4.5 | the two theories; the fit's range; the overall force ratio to DFT |
| Grüneisen parameter, αBV/Cv | 0.97 | ±0.07 | supercell, mesh and strain; the two theories; the overall force ratio to DFT |
| Cp (J/(K mol of atoms)) | 24.85 | ±0.07 | supercell, mesh and strain; the expansion's bar |
| Vibrational entropy (J/(K mol of atoms)) | 45.92 | ±0.12 | supercell, mesh and strain; the overall force ratio to DFT |
| Static bulk modulus (GPa) | 17.7 | ±0.2 | supercell, mesh and strain; the overall force ratio to DFT |
| Bulk modulus, quasi-harmonic over volume (GPa) | 15.0 | ±0.3 | the fit's range; the overall force ratio to DFT |
| Cp (J/(g K)) | 0.238 | ±0.001 | supercell, mesh and strain; the expansion's bar |
| Debye temperature of the hot limit, from the mean square frequency (K) | 214 | not calculated | nothing |

The linear expansion of S188 at 300 K, to first order and in 10⁻⁶/K, is:

| Run | Along a | Along b | Along c | Least principal value | Middle | Greatest |
| --- | --- | --- | --- | --- | --- | --- |
| Main | 15.1 | 17.8 | 35.2 | 15.1 | 15.7 | 39.3 |
| Repeated with other settings | 14.7 | 18.1 | 36.9 | 14.7 | 16.4 | 40.5 |

As a test, six supercells were drawn from the harmonic phonons' own distribution of displacements, with zero-point motion. This is the rms force that the harmonic constants miss in them, as a share of the whole, at the first of 100, 300 and 600 K where it passes 40%. A large share need not shift an element's mean frequency much.

| T (K) | All atoms of S188 | Fe | Ni | Zn | I |
| --- | --- | --- | --- | --- | --- |
| 600 | 43% | 54% | 44% | 39% | 41% |

No bar covers anharmonicity beyond the quasi-harmonic level or the functional's error. The test against DFT enters only as overall ratios of the forces in a fixed cell, and strains nothing, so the potential's error can be far over these bars, most of all in the bulk modulus. The potential has no spins, so magnetic order, its heat capacity and its coupling to the lattice are left out. In S188 43% of the rms force at 600 K isn't harmonic, so its values at that temperature and above are rough. No separate long-range electric term is added to the phonons, so the splitting of longitudinal from transverse optical modes is missing at Γ and rough near it. Values above room temperature assume that the phase survives.

## Thermal conductivity of the lattice of polymorph S188

The phonons here are calculated in the learned interatomic potential that was used for the structure search.

Phonons carry heat in two ways. Each mode travels as a particle until it is scattered, which gives κ = Σ c·v·v·τ/V from its heat capacity c, group velocity v and lifetime τ. Where branches lie closer together than their widths, heat also passes between them like a wave. That second part, the coherence, comes from the terms of the Green–Kubo formula that join two different branches at one wave vector, each weighted by a Lorentzian of their difference in frequency with the sum of their widths. It is negligible in simple crystals, but its share grows with temperature, and it can dominate in large or soft cells. Both need the modes' widths, and so the cubic part of the energy.

### Polymorph S188

The structure (18 atoms in the primitive cell) is at rest in the potential, and its harmonic constants come from a supercell of 216 atoms.

#### How anharmonic it is

Six supercells were drawn at each temperature from the harmonic phonons' own distribution of displacements, with zero-point motion and without modes under 0.3 THz. The measure is the rms of the force that the harmonic constants miss, over the rms of the whole force. Perturbation theory is taken here to be rough where that passes 0.4.

| T (K) | All atoms | Fe | Ni | Zn | I |
| --- | --- | --- | --- | --- | --- |
| 100 | 0.200 | 0.232 | 0.215 | 0.195 | 0.193 |
| 300 | 0.330 | 0.383 | 0.371 | 0.288 | 0.318 |
| 600 | 0.433 | 0.540 | 0.440 | 0.387 | 0.414 |

#### Third-order force constants

Each atom of the primitive cell was moved by ±0.03 Å along each axis, together with each atom within 6.74 Å of it, in a supercell of 144 atoms. That took 23,472 supercells. From the force F on a third atom, Φ = −[F(+,+) − F(+,−) − F(−,+) + F(−,−)]/(4h²), where h is the step. The constants were kept for the 11,550 ordered sets of three atoms, the first in the primitive cell, that all lie within that range of one another. They should not depend on the order of the three, and averaging over the orders changed them by 0.66%. They should also sum to zero over any one atom, since moving the whole crystal costs nothing. The cut-off breaks that rule slightly, and restoring it changed them by 0.85%.

#### Widths

A mode decays into two others, or merges with one, at a rate given by the golden rule, and its width is that rate over 2π. The sum runs over a mesh of 405 wave vectors, of which 112 are distinct, with tetrahedra for the conservation of energy. Natural isotopes add a width that doesn't depend on temperature. Widths here are full widths in THz, and a lifetime is τ = 1/(2π × width). These are the optical modes at Γ. The rule fails for a mode that is wider than its frequency, and overstates the isotopes' width in a flat branch. No separate long-range electric term is added to the phonons, so the splitting of longitudinal from transverse optical modes is missing at Γ and rough near it.

| Mode | THz | Width at 100 K | 300 K | 600 K | From isotopes | Lifetime at 300 K (ps) |
| --- | --- | --- | --- | --- | --- | --- |
| 4 | 0.45 | 0.0038 | 0.0117 | 0.0235 | 0.0000 | 13.6 |
| 5 | 0.45 | 0.0030 | 0.0093 | 0.0187 | 0.0000 | 17.1 |
| 6 | 0.47 | 0.0033 | 0.0101 | 0.0202 | 0.0000 | 15.8 |
| 7 | 0.47 | 0.0039 | 0.0120 | 0.0241 | 0.0000 | 13.3 |
| 8 | 0.78 | 0.0041 | 0.0153 | 0.0313 | 0.0000 | 10.4 |
| 9 | 0.84 | 0.0060 | 0.0187 | 0.0375 | 0.0000 | 8.51 |
| 10 | 0.89 | 0.0044 | 0.0136 | 0.0274 | 0.0000 | 11.7 |
| 11 | 1.00 | 0.0063 | 0.0197 | 0.0395 | 0.0000 | 8.08 |
| 12 | 1.10 | 0.0092 | 0.0306 | 0.0618 | 0.0000 | 5.20 |
| 13 | 1.56 | 0.0079 | 0.0291 | 0.0594 | 0.0001 | 5.46 |
| 14 | 1.72 | 0.0072 | 0.0251 | 0.0510 | 0.0001 | 6.32 |
| 15 | 1.74 | 0.0083 | 0.0271 | 0.0546 | 0.0001 | 5.86 |
| 16 | 1.86 | 0.0058 | 0.0198 | 0.0401 | 0.0000 | 8.03 |
| 17 | 1.92 | 0.0174 | 0.0601 | 0.1219 | 0.0000 | 2.65 |
| 18 | 2.02 | 0.0165 | 0.0558 | 0.1130 | 0.0000 | 2.85 |
| 19 | 2.07 | 0.0149 | 0.0504 | 0.1020 | 0.0000 | 3.16 |
| 20 | 2.09 | 0.0130 | 0.0432 | 0.0874 | 0.0000 | 3.68 |
| 21 | 2.10 | 0.0205 | 0.0741 | 0.1514 | 0.0002 | 2.14 |
| 22 | 2.14 | 0.0139 | 0.0464 | 0.0938 | 0.0000 | 3.43 |
| 23 | 2.21 | 0.0046 | 0.0146 | 0.0295 | 0.0001 | 10.8 |
| 24 | 2.23 | 0.0090 | 0.0296 | 0.0597 | 0.0000 | 5.38 |
| 25 | 2.27 | 0.0083 | 0.0271 | 0.0546 | 0.0000 | 5.88 |
| 26 | 2.31 | 0.0045 | 0.0145 | 0.0293 | 0.0000 | 10.9 |
| 27 | 2.39 | 0.0105 | 0.0346 | 0.0698 | 0.0000 | 4.60 |
| 28 | 2.51 | 0.0174 | 0.0573 | 0.1156 | 0.0000 | 2.78 |
| 29 | 2.70 | 0.0223 | 0.0776 | 0.1575 | 0.0000 | 2.05 |
| 30 | 3.35 | 0.0061 | 0.0182 | 0.0363 | 0.0000 | 8.76 |
| 31 | 3.44 | 0.0124 | 0.0362 | 0.0722 | 0.0000 | 4.39 |
| 32 | 3.51 | 0.0324 | 0.0960 | 0.1918 | 0.0000 | 1.66 |
| 33 | 3.58 | 0.0230 | 0.0661 | 0.1317 | 0.0000 | 2.41 |
| 34 | 3.69 | 0.0106 | 0.0306 | 0.0611 | 0.0000 | 5.19 |
| 35 | 3.80 | 0.0354 | 0.1050 | 0.2100 | 0.0000 | 1.52 |
| 36 | 3.99 | 0.0461 | 0.1360 | 0.2715 | 0.0309 | 0.954 |
| 37 | 4.02 | 0.0521 | 0.1552 | 0.3103 | 0.0057 | 0.989 |
| 38 | 4.02 | 0.0406 | 0.1243 | 0.2491 | 0.0051 | 1.23 |
| 39 | 4.08 | 0.0350 | 0.1051 | 0.2104 | 0.0009 | 1.50 |
| 40 | 4.08 | 0.0414 | 0.1225 | 0.2447 | 0.0025 | 1.27 |
| 41 | 4.10 | 0.0426 | 0.1289 | 0.2581 | 0.0031 | 1.21 |
| 42 | 4.13 | 0.0316 | 0.0955 | 0.1911 | 0.0139 | 1.45 |
| 43 | 4.19 | 0.0173 | 0.0524 | 0.1049 | 0.0100 | 2.55 |
| 44 | 4.30 | 0.0210 | 0.0634 | 0.1268 | 0.0071 | 2.26 |
| 45 | 4.76 | 0.0634 | 0.2165 | 0.4390 | 0.0081 | 0.709 |
| 46 | 5.07 | 0.0339 | 0.1069 | 0.2150 | 0.0167 | 1.29 |
| 47 | 5.12 | 0.0410 | 0.1293 | 0.2601 | 0.0372 | 0.956 |
| 48 | 5.13 | 0.0816 | 0.2275 | 0.4516 | 0.0043 | 0.687 |
| 49 | 5.28 | 0.0649 | 0.1811 | 0.3595 | 0.0004 | 0.877 |
| 50 | 5.47 | 0.0983 | 0.2706 | 0.5364 | 0.0008 | 0.586 |
| 51 | 5.70 | 0.0260 | 0.0728 | 0.1447 | 0.0044 | 2.06 |
| 52 | 5.74 | 0.1112 | 0.3020 | 0.5978 | 0.0004 | 0.526 |
| 53 | 6.47 | 0.0495 | 0.1329 | 0.2627 | 0.0925 | 0.706 |
| 54 | 6.67 | 0.1704 | 0.4524 | 0.8931 | 0.0208 | 0.336 |

Over the whole mesh at 300 K, with the branches numbered by frequency and the means weighted by heat capacity:

| Branch | Mean THz | Heat capacity (kJ/(m³ K)) | Mean speed (km/s) | Mean width (THz) | Particle conductivity (mW/(m K)) |
| --- | --- | --- | --- | --- | --- |
| 1 | 0.74 | 24.1 | 0.633 | 0.0125 | 91.0 |
| 2 | 0.98 | 24.0 | 0.812 | 0.0182 | 101.1 |
| 3 | 1.09 | 24.0 | 0.930 | 0.0175 | 84.8 |
| 4 | 1.17 | 24.1 | 0.918 | 0.0191 | 102.6 |
| 5 | 1.24 | 24.1 | 0.949 | 0.0203 | 89.2 |
| 6 | 1.31 | 24.1 | 0.972 | 0.0251 | 72.0 |
| 7 | 1.38 | 24.1 | 0.990 | 0.0253 | 74.3 |
| 8 | 1.47 | 24.0 | 1.188 | 0.0239 | 110.0 |
| 9 | 1.56 | 24.0 | 1.053 | 0.0272 | 87.8 |
| 10 | 1.63 | 24.0 | 1.102 | 0.0258 | 95.0 |
| 11 | 1.68 | 24.0 | 0.982 | 0.0277 | 70.1 |
| 12 | 1.76 | 24.0 | 1.002 | 0.0270 | 76.8 |
| 13 | 1.87 | 24.0 | 0.834 | 0.0256 | 48.2 |
| 14 | 1.94 | 24.0 | 0.904 | 0.0346 | 45.4 |
| 15 | 1.99 | 23.9 | 0.807 | 0.0352 | 35.4 |
| 16 | 2.05 | 23.9 | 0.719 | 0.0415 | 31.2 |
| 17 | 2.11 | 23.9 | 0.678 | 0.0387 | 23.9 |
| 18 | 2.17 | 23.9 | 0.679 | 0.0423 | 22.6 |
| 19 | 2.22 | 23.9 | 0.613 | 0.0439 | 18.8 |
| 20 | 2.27 | 23.9 | 0.520 | 0.0441 | 12.4 |
| 21 | 2.32 | 23.9 | 0.465 | 0.0462 | 8.6 |
| 22 | 2.37 | 23.9 | 0.480 | 0.0477 | 8.3 |
| 23 | 2.42 | 23.9 | 0.521 | 0.0459 | 10.0 |
| 24 | 2.48 | 23.8 | 0.482 | 0.0461 | 9.1 |
| 25 | 2.55 | 23.8 | 0.593 | 0.0427 | 17.6 |
| 26 | 2.65 | 23.8 | 0.594 | 0.0499 | 13.5 |
| 27 | 2.73 | 23.8 | 0.727 | 0.0533 | 21.6 |
| 28 | 2.82 | 23.7 | 0.751 | 0.0503 | 24.4 |
| 29 | 3.02 | 23.7 | 0.679 | 0.0387 | 27.6 |
| 30 | 3.20 | 23.6 | 0.524 | 0.0241 | 16.6 |
| 31 | 3.35 | 23.6 | 0.236 | 0.0616 | 1.3 |
| 32 | 3.38 | 23.6 | 0.252 | 0.0739 | 1.2 |
| 33 | 3.49 | 23.5 | 0.224 | 0.0601 | 1.3 |
| 34 | 3.57 | 23.5 | 0.167 | 0.0491 | 0.9 |
| 35 | 3.74 | 23.4 | 0.314 | 0.0929 | 1.6 |
| 36 | 3.98 | 23.4 | 0.186 | 0.1372 | 0.4 |
| 37 | 4.01 | 23.3 | 0.149 | 0.1182 | 0.3 |
| 38 | 4.04 | 23.3 | 0.172 | 0.1305 | 0.4 |
| 39 | 4.07 | 23.3 | 0.158 | 0.1316 | 0.4 |
| 40 | 4.12 | 23.3 | 0.286 | 0.1174 | 1.2 |
| 41 | 4.24 | 23.2 | 0.581 | 0.1272 | 4.5 |
| 42 | 4.30 | 23.2 | 0.624 | 0.1025 | 6.7 |
| 43 | 4.42 | 23.2 | 0.771 | 0.1245 | 7.9 |
| 44 | 4.47 | 23.1 | 0.797 | 0.1447 | 9.2 |
| 45 | 4.70 | 23.0 | 0.447 | 0.2947 | 2.8 |
| 46 | 4.87 | 23.0 | 0.689 | 0.2056 | 3.7 |
| 47 | 4.97 | 22.9 | 0.688 | 0.2169 | 3.4 |
| 48 | 5.07 | 22.9 | 0.720 | 0.2273 | 3.2 |
| 49 | 5.21 | 22.8 | 0.686 | 0.2504 | 2.9 |
| 50 | 5.42 | 22.7 | 0.548 | 0.1580 | 3.1 |
| 51 | 5.56 | 22.6 | 0.537 | 0.1632 | 4.1 |
| 52 | 5.83 | 22.5 | 0.361 | 0.1631 | 2.4 |
| 53 | 6.04 | 22.4 | 0.474 | 0.3689 | 3.5 |
| 54 | 6.57 | 22.0 | 0.353 | 0.5546 | 0.6 |

The heat capacity comes to 1.27 MJ/(m³ K), and the last column to 1.52 W/(m K). The mean mode moves at 0.62 km/s and has a width of 0.092 THz, against a mean spacing between branches of 6.88/54 = 0.13 THz. Weighted by the particle conductivity, the median speed is 1.33 km/s, the median lifetime 7.9 ps and the median mean free path 10 nm.

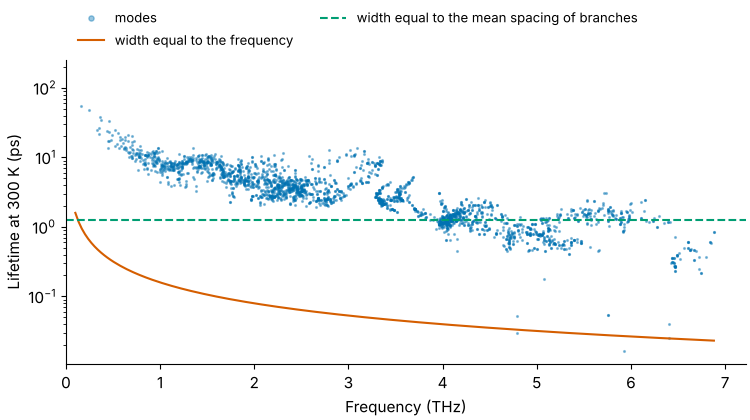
The lifetimes at 300 K of 2,500 modes of S188, picked at random from the mesh's distinct wave vectors. Modes below the dashed line overlap their neighbours, as do some above it where branches crowd. Below the solid line a mode would hardly oscillate, and 2 of those drawn lie there.

#### The conductivity

Conductivities are in W/(m K). x, y and z are the Cartesian axes in which the conventional cell's unit vectors are a = (−1.000, 0.000, 0.001), b = (0.000, 1.000, 0.004), c = (−0.001, −0.126, −0.992).

| T (K) | xx | yy | zz | yz | xz | xy | Mean as particles | Mean between branches | Mean in total | Width ÷ frequency, capped at 100%, mean by heat capacity |
| --- | --- | --- | --- | --- | --- | --- | --- | --- | --- | --- |
| 50 | 17.911 | 12.582 | 1.565 | 0.292 | −0.009 | −0.001 | 10.631 | 0.055 | 10.686 | 0.3% |
| 100 | 8.173 | 5.700 | 0.690 | 0.120 | −0.004 | 0.000 | 4.742 | 0.112 | 4.854 | 0.7% |
| 150 | 5.391 | 3.802 | 0.455 | 0.078 | −0.003 | 0.000 | 3.080 | 0.137 | 3.216 | 1.1% |
| 200 | 4.063 | 2.904 | 0.347 | 0.059 | −0.002 | 0.000 | 2.289 | 0.149 | 2.438 | 1.5% |
| 300 | 2.761 | 2.023 | 0.245 | 0.041 | −0.001 | 0.000 | 1.517 | 0.159 | 1.676 | 2.2% |
| 400 | 2.114 | 1.582 | 0.197 | 0.032 | −0.001 | 0.000 | 1.136 | 0.162 | 1.298 | 3.0% |
| 500 | 1.727 | 1.315 | 0.170 | 0.027 | −0.001 | 0.000 | 0.908 | 0.162 | 1.070 | 3.8% |
| 600 | 1.468 | 1.134 | 0.153 | 0.024 | −0.001 | 0.000 | 0.757 | 0.162 | 0.918 | 4.5% |
| 750 | 1.208 | 0.950 | 0.138 | 0.021 | −0.001 | 0.000 | 0.605 | 0.160 | 0.765 | 5.7% |
| 900 | 1.034 | 0.825 | 0.129 | 0.018 | 0.000 | 0.000 | 0.504 | 0.158 | 0.663 | 6.8% |

At 300 K the principal values are 0.244, 2.02 and 2.76, and the terms between branches give 9% of the mean. From 300 to 600 K the mean goes as T to the power −0.87, where particles with a classical heat capacity would give −1. The value at 50 K hangs on few modes, and is the least sure.

With the heat capacity C, the mean conductivity gives the diffusivity κ/C, which sets how fast a change of temperature spreads, and the effusivity √(κC), which sets how much heat a surface takes up.

| T (K) | κ (W/(m K)) | C (MJ/(m³ K)) | Diffusivity (mm²/s) | Effusivity (W √s/(m² K)) |
| --- | --- | --- | --- | --- |
| 100 | 4.85 | 1.06 | 4.57 | 2270 |
| 300 | 1.68 | 1.27 | 1.32 | 1460 |
| 600 | 0.918 | 1.30 | 0.709 | 1090 |

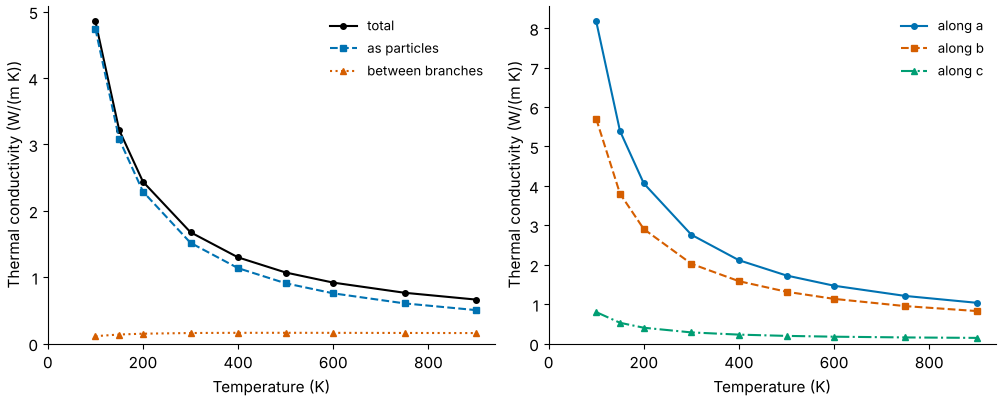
The lattice's thermal conductivity of S188, from the first run (on a mesh, with Lorentzian lines), as the mean over directions with its two parts (left), and in total along the conventional cell's axes (right).

#### Which phonons carry it

| Frequency (THz) | Particle conductivity at 300 K (mW/(m K)) |
| --- | --- |
| 0.00 to 0.34 | 38.8 |
| 0.34 to 0.69 | 212.4 |
| 0.69 to 1.03 | 202.5 |
| 1.03 to 1.38 | 249.6 |
| 1.38 to 1.72 | 306.8 |
| 1.72 to 2.06 | 195.8 |
| 2.06 to 2.41 | 107.6 |
| 2.41 to 2.75 | 58.6 |
| 2.75 to 3.10 | 59.0 |
| 3.10 to 3.44 | 21.6 |
| 3.44 to 3.78 | 3.3 |
| 3.78 to 4.13 | 2.5 |
| 4.13 to 4.47 | 19.0 |
| 4.47 to 4.82 | 14.1 |
| 4.82 to 5.16 | 8.9 |
| 5.16 to 5.51 | 7.9 |
| 5.51 to 5.85 | 3.7 |
| 5.85 to 6.19 | 3.4 |
| 6.19 to 6.54 | 1.1 |
| 6.54 to 6.88 | 0.5 |

| Mean free path up to (nm) | Share of the particle conductivity |
| --- | --- |
| 0.48 | 0.4% |
| 0.96 | 2.3% |
| 1.9 | 5.6% |
| 3.9 | 13.5% |
| 7.7 | 34.8% |
| 15 | 69.5% |
| 31 | 88.2% |
| 62 | 96.8% |

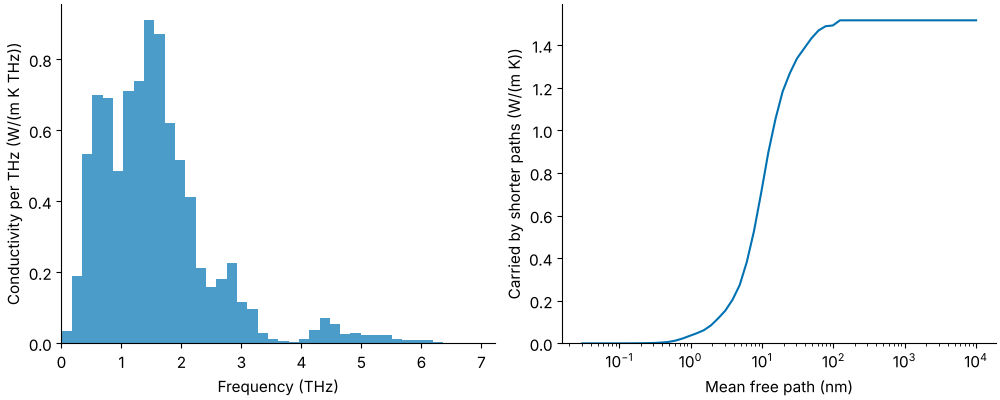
Which phonons of S188 carry the particle part of the conductivity at 300 K, by frequency (left) and accumulated over mean free path (right). Half of it comes from under 1.4 THz, and half from paths shorter than 10 nm.

Walls a distance L apart add a rate of about v/L to each mode. This is the mean conductivity with them, taking the terms between branches as unchanged, beside that of an isotopically pure crystal.

| T (K) | Large crystal | L = 10 nm | L = 30 nm | L = 100 nm | L = 1,000 nm | No isotopes |
| --- | --- | --- | --- | --- | --- | --- |
| 100 | 4.85 | 1.30 | 2.30 | 3.46 | 4.62 | 4.89 |
| 300 | 1.68 | 0.909 | 1.24 | 1.49 | 1.65 | 1.68 |
| 600 | 0.918 | 0.646 | 0.783 | 0.867 | 0.912 | 0.920 |

#### Convergence

At 300 K, as means over directions in W/(m K):

| Run | Wave vectors | Range of the constants (Å) | As particles | Between branches | Total |
| --- | --- | --- | --- | --- | --- |
| Main | 405 | 6.74 | 1.517 | 0.159 | 1.676 |
| Coarser mesh | 168 | 6.74 | 1.474 | 0.169 | 1.643 |
| Coarser mesh and shorter range | 168 | 5.53 | 1.400 | 0.170 | 1.570 |

The bar below also uses the test against r²SCAN+rVV10 that was made for the thermal expansion, in which the potential's harmonic forces were 1.01 times DFT's, and its anharmonic ones 1.03 times.

The runs' differences give an error bar on the mean at 300 K. Where the finer mesh gives more, what a mesh misses is taken to go as its spacing. The particle part goes as the harmonic constants to the power 3.5, over the square of the cubic ones, and the coherence roughly as the root of the harmonic ones. Scaling each set to match DFT's forces gives the last two rows.

| Source | Arithmetic | Change (W/(m K)) |
| --- | --- | --- |
| Mesh, carried on to an endless one | (1.676 − 1.643)/(∛(405/168) − 1) | 0.097 |
| Range of the constants | 1.570 − 1.643 | −0.073 |
| The potential against DFT, in the particle part | 1.517 × (1.03²/1.01^3.5 − 1) | 0.037 |
| The potential against DFT, in the coherence | 0.159 × (1/√1.01 − 1) | −0.001 |

The root of the sum of their squares is 0.127 W/(m K).

A finite mesh misses the longest sound waves, and relaxation times treat collisions that keep the crystal momentum as if they resisted the flow. Both tend to make the value too low, and leaving out four-phonon scattering and defects makes it too high.

### The polymorph's values

At 300 K the mean is 1.68 ± 0.13 W/(m K). That bar is the mean's alone, and covers the mesh and the range of the third-order constants, and the potential's difference from DFT. It doesn't cover the harmonic supercell's size, four-phonon scattering, the shift of frequencies with temperature or defects, which may matter more.

At 300 K S188 conducts 2.76, 2.02 and 0.283 W/(m K) along its conventional axes a, b and c. Half of its particle part comes from mean free paths under 10 nm, and grains of 30 nm would bring the mean down to 1.24 W/(m K).

The potential has no spins, so magnetic order, its heat capacity and its coupling to the lattice are left out. In S188 43% of the rms force at 600 K isn't harmonic, so its values at that temperature and above are rough. No separate long-range electric term is added to the phonons, so the splitting of longitudinal from transverse optical modes is missing at Γ and rough near it. The values are for a perfect crystal, and assume that the phase survives at each temperature.



Further known sources of error: the mesh of k-points or wave vectors.

## Inelastic neutron scattering of polymorph S188

The phonons here are calculated in the learned interatomic potential that was used for the structure search.

A neutron that creates a phonon loses that phonon's energy, so the scattering at each momentum transfer Q maps the spectrum. For one mode of angular frequency ω and eigenvector e, the strength is |Σ b·exp(−Q·U·Q/2)·(Q·e)/√m|²·(n + 1)·ħ/(2ω). Σ runs over the primitive cell's N atoms, b is the natural element's coherent scattering length in pymatgen's table, U the atom's mean square displacement, m its mass and n the mode's occupation. The dynamical matrix is taken at Q with the atoms' positions in its phases, so e already holds the phase factor through which the atoms interfere. S(Q, E) is the sum of the strengths in an energy bin, averaged over the directions of Q, and divided by N and by the bin's width. Modes under 0.1 THz are left out.

### Polymorph S188

The phonons are the learned potential's, from a supercell of 216 atoms. In each of 40 shells of Q, 0.25 1/Å thick, 100 vectors were drawn at random. The table gives S(Q, E) in thousandths of fm² per meV and atom, averaged over ranges of Q in 1/Å. Empty rows are skipped. Below the optical modes the scattering comes from few of the vectors, and is the least sure. Warming fills the low modes, but its thermal factor also weakens every one-phonon line, so the warm spectrum can lie under the cold one at high energies.

| Energy (meV) | 20 K, Q 0 to 2 | 20 K, Q 2 to 4 | 20 K, Q 4 to 6 | 20 K, Q 6 to 8 | 20 K, Q 8 to 10 | 300 K, Q 2 to 10 |
| --- | --- | --- | --- | --- | --- | --- |
| 0.0 to 0.7 | 4.2 | 1.4 | 7.5 | 10.9 | 91.0 | 100.2 |
| 0.7 to 1.5 | 9.6 | 29.8 | 86.6 | 86.3 | 204.3 | 500.5 |
| 1.5 to 2.2 | 7.7 | 40.5 | 107.1 | 119.9 | 272.5 | 550.6 |
| 2.2 to 3.0 | 5.8 | 43.6 | 133.9 | 236.0 | 320.4 | 615.6 |
| 3.0 to 3.7 | 5.9 | 64.9 | 136.1 | 287.6 | 450.6 | 669.1 |
| 3.7 to 4.4 | 6.0 | 70.3 | 212.7 | 324.6 | 490.0 | 727.9 |
| 4.4 to 5.2 | 6.0 | 68.2 | 186.0 | 320.0 | 494.5 | 608.0 |
| 5.2 to 5.9 | 4.6 | 58.0 | 134.9 | 300.7 | 404.4 | 469.2 |
| 5.9 to 6.7 | 5.5 | 64.1 | 146.8 | 252.7 | 444.6 | 431.2 |
| 6.7 to 7.4 | 4.5 | 67.0 | 176.4 | 267.6 | 496.7 | 440.1 |
| 7.4 to 8.1 | 3.8 | 63.4 | 161.8 | 302.0 | 441.5 | 409.2 |
| 8.1 to 8.9 | 4.8 | 53.4 | 135.2 | 254.7 | 396.4 | 328.8 |
| 8.9 to 9.6 | 5.6 | 64.1 | 179.0 | 321.2 | 426.5 | 390.3 |
| 9.6 to 10.4 | 5.2 | 58.2 | 158.9 | 266.0 | 418.5 | 338.1 |
| 10.4 to 11.1 | 2.3 | 30.5 | 78.0 | 135.5 | 185.8 | 155.1 |
| 11.1 to 11.8 | 2.0 | 25.3 | 75.5 | 142.0 | 205.6 | 145.3 |
| 11.8 to 12.6 | 0.9 | 11.6 | 33.5 | 63.0 | 81.5 | 63.3 |
| 12.6 to 13.3 | 0.6 | 8.6 | 32.1 | 44.8 | 79.8 | 54.7 |
| 13.3 to 14.0 | 2.0 | 18.8 | 54.0 | 106.0 | 144.1 | 96.1 |
| 14.0 to 14.8 | 2.3 | 15.2 | 39.4 | 77.2 | 115.6 | 71.1 |
| 14.8 to 15.5 | 1.0 | 7.2 | 19.5 | 30.5 | 55.7 | 26.8 |
| 15.5 to 16.3 | 0.4 | 3.6 | 9.4 | 14.2 | 24.4 | 10.8 |
| 16.3 to 17.0 | 25.9 | 138.3 | 361.1 | 674.6 | 1050.0 | 555.9 |
| 17.0 to 17.7 | 15.1 | 84.0 | 195.4 | 375.2 | 554.8 | 308.1 |
| 17.7 to 18.5 | 9.7 | 49.8 | 121.7 | 249.6 | 317.5 | 185.0 |
| 18.5 to 19.2 | 3.8 | 28.7 | 74.4 | 135.0 | 187.6 | 102.2 |
| 19.2 to 20.0 | 6.0 | 32.2 | 92.5 | 164.1 | 244.0 | 116.2 |
| 20.0 to 20.7 | 7.1 | 40.7 | 104.3 | 179.1 | 303.2 | 148.2 |
| 20.7 to 21.4 | 7.7 | 45.2 | 117.1 | 204.5 | 319.0 | 151.4 |
| 21.4 to 22.2 | 4.0 | 23.3 | 64.1 | 106.2 | 164.5 | 70.5 |
| 22.2 to 22.9 | 2.3 | 13.4 | 31.3 | 64.2 | 97.9 | 37.4 |
| 22.9 to 23.7 | 1.7 | 8.1 | 20.5 | 35.2 | 56.0 | 19.2 |
| 23.7 to 24.4 | 1.4 | 7.4 | 18.6 | 36.6 | 51.4 | 17.2 |
| 24.4 to 25.1 | 0.9 | 4.6 | 12.7 | 24.6 | 38.0 | 10.6 |
| 25.1 to 25.9 | 0.3 | 2.0 | 5.4 | 10.0 | 13.3 | 4.4 |
| 25.9 to 26.6 | 0.4 | 1.6 | 3.7 | 6.9 | 11.3 | 3.2 |
| 26.6 to 27.4 | 1.1 | 3.8 | 9.8 | 23.8 | 29.5 | 9.5 |
| 27.4 to 28.1 | 0.5 | 1.8 | 4.5 | 8.4 | 13.0 | 3.8 |
| 28.1 to 28.8 | 0.2 | 0.7 | 1.6 | 3.3 | 4.3 | 1.4 |

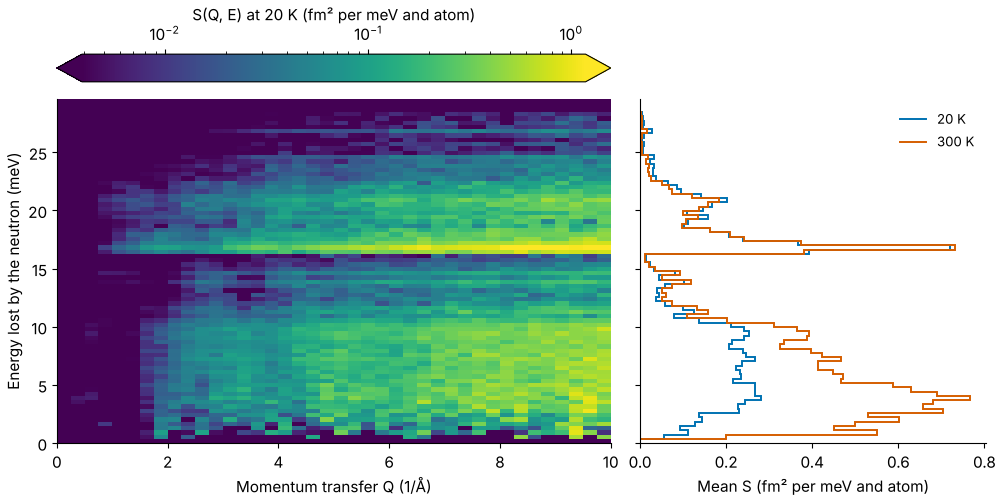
The coherent one-phonon scattering by a powder of S188 at 20 K (left, on a logarithmic scale), and its mean over Q from 2 to 10 1/Å at two temperatures (right). The speckle comes from sampling 100 vectors in each shell of Q.

These are the peaks of the mean spectrum at 20 K. A peak is a bin, 0.37 meV wide, that stands over three combined standard errors above the dip between it and any higher one. The search starts after the first bin that lies wholly above 0.1 THz, and at most the ten highest are listed.

| Energy (meV) | THz | S (fm² per meV and atom) | Standard error of S over ten batches of directions |
| --- | --- | --- | --- |
| 3.9 | 0.94 | 0.2819 | ±0.0202 |
| 7.2 | 1.74 | 0.2670 | ±0.0084 |
| 9.4 | 2.28 | 0.2536 | ±0.0071 |
| 11.3 | 2.73 | 0.1245 | ±0.0039 |
| 13.9 | 3.35 | 0.1029 | ±0.0020 |
| 14.6 | 3.53 | 0.0801 | ±0.0021 |
| 16.8 | 4.07 | 0.7202 | ±0.0123 |
| 19.4 | 4.69 | 0.1572 | ±0.0075 |
| 20.9 | 5.05 | 0.2020 | ±0.0067 |
| 24.6 | 5.95 | 0.0328 | ±0.0018 |

### Limits

As a test, six supercells were drawn from the harmonic phonons' own distribution of displacements, with zero-point motion. This is the rms force that the harmonic constants miss in them, as a share of the whole, at the first of 100, 300 and 600 K where it passes 40%. A large share need not shift an element's mean frequency much.

| T (K) | All atoms of S188 | Fe | Ni | Zn | I |
| --- | --- | --- | --- | --- | --- |
| 600 | 43% | 54% | 44% | 39% | 41% |

The bars cover the sampling alone. Incoherent scattering, absorption, scattering by several phonons and the modes' widths are left out, as is which Q and E an instrument can reach. In S188 43% of the rms force at 600 K isn't harmonic, so its values at that temperature and above are rough. No separate long-range electric term is added to the phonons, so the splitting of longitudinal from transverse optical modes is missing at Γ and rough near it. The potential has no spins, and magnetic scattering is left out.

## Powder patterns and thermal motion of polymorph S188

DFT here is VASP in r²SCAN+rVV10.

The phonons here are calculated in the learned interatomic potential that was used for the structure search.

A powder pattern is how a laboratory would recognise the phase. The lines' places follow from the cell by Bragg's law, λ = 2d sin θ, and their strengths from the structure factor F = Σ f·exp(−2π² g·U·g)·exp(2πi g·r), summed over the atoms. Here g is the reciprocal vector of length 1/d, r an atom's place, U its tensor of mean square displacements, and f its scattering strength. For X-rays f starts at the atomic number and falls with sin θ/λ, and for neutrons it's a fixed length, which doesn't grow with the atomic number. Both come from standard tables for neutral, natural atoms. The wavelength is set to λ = 1.5406 Å (copper Kα₁) throughout.

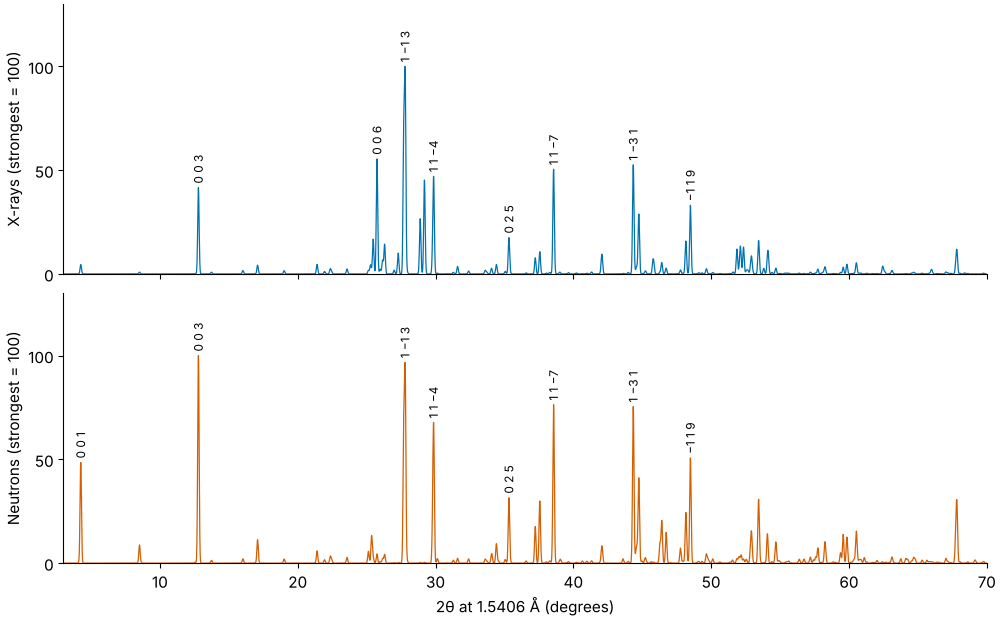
The calculated powder pattern of S188, for X-rays (top) and neutrons (bottom). Lines are given a full width of 0.12°, and some strong peaks are labelled, in the conventional cell of S188, by the reflection that adds the most at their top.

### Polymorph S188

DFT's static cell, in P1, has a = 4.028, b = 7.051 and c = 20.666 Å, with α = 97.1°, β = 90.0° and γ = 90.0°. The thermal strain comes from the learned potential's phonons in twelve strained cells. To first order it is the elastic compliance times Σ E·γ/V, where E is a mode's energy with its zero-point part, γ its Grüneisen tensor and V the volume. At 300 K that gives 0.48%, 0.56% and 1.08% along a, b and c. The cell then has a = 4.047, b = 7.091 and c = 20.889 Å, with α = 96.8°, β = 90.0° and γ = 90.0°, which is 2.2% larger in volume. The fractional coordinates are left as DFT's.

#### Thermal motion

An atom of mass m has U = Σ E·e·e*/(m·ω²), averaged over the mesh's wave vectors and summed over the branches, where E is a mode's energy with its zero-point part and e the atom's part of its eigenvector. These come from the learned potential's harmonic phonons, on a mesh of 20×12×4. A finite mesh misses a little of the longest waves' motion. At 300 K the distinct sites have the following, in Å², with B = 8π²U for the mean.

| Element and Wyckoff letter | x | y | z | Least U | Middle | Greatest | Mean U | B |
| --- | --- | --- | --- | --- | --- | --- | --- | --- |
| Fe a | 0.9939 | 0.9395 | 0.8382 | 0.0154 | 0.0156 | 0.0252 | 0.0187 | 1.48 |
| Fe a | 0.4943 | 0.4380 | 0.8391 | 0.0154 | 0.0154 | 0.0244 | 0.0184 | 1.45 |
| Ni a | 0.4989 | 0.5599 | 0.1627 | 0.0121 | 0.0123 | 0.0184 | 0.0143 | 1.13 |
| Ni a | 0.9990 | 0.0592 | 0.1631 | 0.0122 | 0.0123 | 0.0189 | 0.0145 | 1.14 |
| Zn a | 0.9959 | 0.1761 | 0.4549 | 0.0176 | 0.0197 | 0.0357 | 0.0243 | 1.92 |
| Zn a | 0.9986 | 0.8181 | 0.5417 | 0.0177 | 0.0200 | 0.0353 | 0.0244 | 1.92 |
| I a | 0.9986 | 0.4206 | 0.2357 | 0.0128 | 0.0132 | 0.0161 | 0.0140 | 1.11 |
| I a | 0.4980 | 0.1989 | 0.0899 | 0.0131 | 0.0133 | 0.0163 | 0.0142 | 1.12 |
| I a | 0.4961 | 0.3357 | 0.4041 | 0.0159 | 0.0169 | 0.0334 | 0.0221 | 1.74 |
| I a | 0.9893 | 0.3005 | 0.9173 | 0.0144 | 0.0146 | 0.0183 | 0.0158 | 1.24 |
| I a | 0.4993 | 0.8016 | 0.9167 | 0.0145 | 0.0146 | 0.0184 | 0.0158 | 1.25 |
| I a | 0.9989 | 0.5757 | 0.7608 | 0.0144 | 0.0146 | 0.0182 | 0.0157 | 1.24 |
| I a | 0.9988 | 0.7000 | 0.0896 | 0.0131 | 0.0131 | 0.0162 | 0.0142 | 1.12 |
| I a | 0.4983 | 0.6583 | 0.5923 | 0.0161 | 0.0171 | 0.0340 | 0.0224 | 1.77 |
| I a | 0.9968 | 0.1840 | 0.5815 | 0.0185 | 0.0249 | 0.0303 | 0.0246 | 1.94 |
| I a | 0.9967 | 0.8102 | 0.4151 | 0.0183 | 0.0247 | 0.0300 | 0.0243 | 1.92 |
| I a | 0.4880 | 0.0775 | 0.7597 | 0.0147 | 0.0151 | 0.0191 | 0.0163 | 1.29 |
| I a | 0.4990 | 0.9186 | 0.2365 | 0.0132 | 0.0135 | 0.0168 | 0.0145 | 1.15 |

| T (K) | Mean U of Fe | Mean U of Ni | Mean U of Zn | Mean U of I |
| --- | --- | --- | --- | --- |
| 0 | 0.0029 | 0.0025 | 0.0028 | 0.0020 |
| 100 | 0.0068 | 0.0054 | 0.0086 | 0.0062 |
| 200 | 0.0126 | 0.0098 | 0.0164 | 0.0120 |
| 300 | 0.0186 | 0.0144 | 0.0243 | 0.0178 |
| 400 | 0.0246 | 0.0190 | 0.0323 | 0.0237 |
| 600 | 0.0368 | 0.0284 | 0.0484 | 0.0355 |
| 900 | 0.0550 | 0.0425 | 0.0725 | 0.0532 |

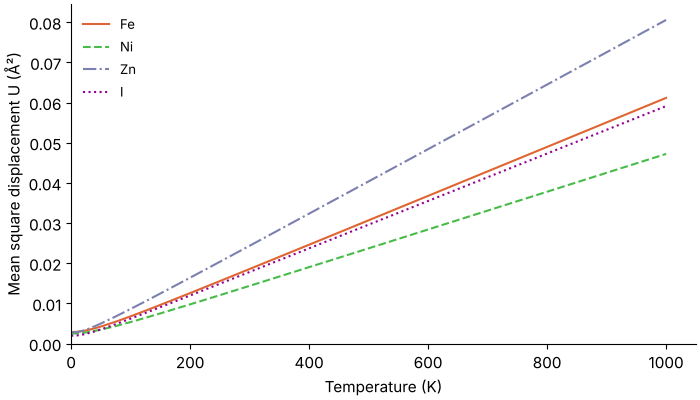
The harmonic mean square displacement along one direction in S188, averaged over directions and over each element's atoms. What remains at 0 K is zero-point motion.

#### The strongest X-ray line, worked through

For 0 2 2, d = 3.2187 Å, so 2θ = 27.69° and sin θ/λ = 0.1553 per Å. Each element's sum is over its atoms in the calculated cell of 18, and holds their phases and thermal factors.

| Element | f (electrons) | Sum, real part | Imaginary part |
| --- | --- | --- | --- |
| Fe | 21.62 | −1.821 | −0.653 |
| Ni | 23.76 | −1.833 | 0.661 |
| Zn | 25.92 | −0.252 | 0.015 |
| I | 45.33 | −8.887 | 0.139 |

Adding f times each sum gives |F| = 492.4 electrons. The line's strength is |F|² times the number of equivalent reflections, 2, times the Lorentz and polarisation factor (1 + cos²2θ)/(sin²θ·cos θ) = 32.1. Neutrons have the same form without the factor 1 + cos²2θ.

#### Lines

From 2θ = 3.1° to 70°, 154 distinct reflections reach 1% of the strongest for X-rays or for neutrons. These are the 150 strongest. Reflections that overlap are listed apart.

| h k l | d (Å) | 2θ (°) | Equivalents | X-ray F (electrons) | X-ray strength (strongest = 100) | Neutron F (fm) | Neutron strength (strongest = 100) |
| --- | --- | --- | --- | --- | --- | --- | --- |
| 0 0 1 | 20.7403 | 4.26 | 2 | 19.3 | 7.0 | 11.8 | 48.5 |
| 0 0 2 | 10.3702 | 8.52 | 2 | 17.1 | 1.4 | 10.0 | 8.8 |
| 0 0 3 | 6.9134 | 12.79 | 2 | 177.4 | 63.9 | 50.5 | 100.0 |
| 0 1 1 | 6.4374 | 13.74 | 2 | 27.0 | 1.3 | 6.3 | 1.3 |
| 0 1 2 | 5.5270 | 16.02 | 2 | 44.3 | 2.5 | 9.1 | 2.1 |
| 0 0 4 | 5.1851 | 17.09 | 2 | 75.9 | 6.5 | 22.6 | 11.3 |
| 0 1 3 | 4.6630 | 19.02 | 2 | 51.7 | 2.4 | 10.5 | 2.0 |
| 0 0 5 | 4.1481 | 21.40 | 2 | 100.0 | 7.1 | 20.4 | 5.9 |
| 1 0 0 | 4.0472 | 21.94 | 2 | 52.0 | 1.8 | 11.0 | 1.6 |
| 1 0 −1 | 3.9726 | 22.36 | 2 | 54.2 | 1.9 | 11.1 | 1.6 |
| 1 0 1 | 3.9720 | 22.36 | 2 | 51.3 | 1.7 | 10.8 | 1.5 |
| 0 1 4 | 3.9561 | 22.46 | 2 | 50.3 | 1.6 | 10.9 | 1.5 |
| 1 0 −2 | 3.7708 | 23.57 | 2 | 57.3 | 1.9 | 10.8 | 1.4 |
| 1 0 2 | 3.7697 | 23.58 | 2 | 53.5 | 1.7 | 10.3 | 1.3 |
| 0 2 −1 | 3.5408 | 25.13 | 2 | 71.8 | 2.6 | 23.4 | 5.7 |
| 0 2 0 | 3.5201 | 25.28 | 2 | 114.2 | 6.5 | 4.4 | 0.2 |
| 1 −1 0 | 3.5097 | 25.36 | 2 | 27.9 | 0.4 | 25.4 | 6.7 |
| 1 1 0 | 3.5078 | 25.37 | 2 | 27.7 | 0.4 | 25.2 | 6.5 |
| 1 −1 1 | 3.4946 | 25.47 | 2 | 152.3 | 11.4 | 4.3 | 0.2 |
| 1 0 −3 | 3.4934 | 25.48 | 2 | 47.5 | 1.1 | 9.0 | 0.8 |
| 1 1 −1 | 3.4931 | 25.48 | 2 | 153.4 | 11.6 | 4.6 | 0.2 |
| 1 0 3 | 3.4921 | 25.49 | 2 | 60.4 | 1.8 | 10.4 | 1.1 |
| 0 0 6 | 3.4567 | 25.75 | 2 | 420.1 | 84.9 | 21.0 | 4.4 |
| −1 1 1 | 3.4274 | 25.98 | 2 | 64.8 | 2.0 | 5.9 | 0.3 |
| 1 1 1 | 3.4252 | 25.99 | 2 | 57.5 | 1.6 | 6.0 | 0.3 |
| 0 2 1 | 3.4043 | 26.16 | 2 | 142.1 | 9.4 | 12.5 | 1.5 |
| 1 −1 2 | 3.3857 | 26.30 | 2 | 151.2 | 10.5 | 14.0 | 1.9 |
| 1 1 −2 | 3.3847 | 26.31 | 2 | 158.0 | 11.5 | 15.7 | 2.4 |
| 0 2 −3 | 3.2998 | 27.00 | 2 | 79.4 | 2.7 | 4.6 | 0.2 |
| −1 1 2 | 3.2665 | 27.28 | 2 | 133.5 | 7.6 | 1.7 | 0.0 |
| 1 1 2 | 3.2642 | 27.30 | 2 | 137.9 | 8.1 | 1.5 | 0.0 |
| 0 2 2 | 3.2187 | 27.69 | 2 | 492.4 | 100.0 | 84.5 | 62.1 |
| 1 −1 3 | 3.2068 | 27.80 | 2 | 415.5 | 70.6 | 71.9 | 44.6 |
| 1 1 −3 | 3.2063 | 27.80 | 2 | 411.9 | 69.4 | 71.1 | 43.7 |
| 0 2 −4 | 3.0883 | 28.89 | 2 | 329.8 | 41.0 | 6.2 | 0.3 |
| −1 1 3 | 3.0576 | 29.18 | 2 | 311.6 | 35.8 | 5.1 | 0.2 |
| 1 1 3 | 3.0554 | 29.20 | 2 | 309.4 | 35.2 | 5.1 | 0.2 |
| 0 2 3 | 2.9960 | 29.80 | 2 | 203.1 | 14.6 | 46.6 | 16.4 |
| 1 −1 4 | 2.9895 | 29.86 | 2 | 303.7 | 32.4 | 62.7 | 29.6 |
| 1 1 −4 | 2.9894 | 29.86 | 2 | 307.9 | 33.3 | 63.5 | 30.4 |
| 0 0 7 | 2.9629 | 30.14 | 2 | 36.9 | 0.5 | 16.1 | 1.9 |
| −1 1 4 | 2.8300 | 31.59 | 2 | 94.3 | 2.8 | 13.6 | 1.2 |
| 1 1 4 | 2.8281 | 31.61 | 2 | 96.5 | 2.9 | 13.0 | 1.1 |
| 1 −1 5 | 2.7609 | 32.40 | 2 | 65.7 | 1.3 | 12.6 | 1.0 |
| 1 −2 1 | 2.6656 | 33.59 | 2 | 74.9 | 1.5 | 13.2 | 1.1 |
| 1 2 −1 | 2.6641 | 33.61 | 2 | 64.6 | 1.1 | 11.9 | 0.9 |
| 1 −2 2 | 2.6311 | 34.05 | 2 | 81.9 | 1.8 | 15.1 | 1.4 |
| 1 2 −2 | 2.6298 | 34.06 | 2 | 81.7 | 1.8 | 15.0 | 1.3 |
| 0 2 −6 | 2.6278 | 34.09 | 2 | 56.1 | 0.8 | 19.4 | 2.2 |
| −1 1 5 | 2.6046 | 34.40 | 2 | 114.5 | 3.4 | 28.0 | 4.5 |
| 1 1 5 | 2.6030 | 34.43 | 2 | 116.2 | 3.5 | 28.8 | 4.8 |
| 1 1 −6 | 2.5391 | 35.32 | 2 | 158.8 | 6.2 | 38.4 | 8.1 |
| 0 2 5 | 2.5389 | 35.32 | 2 | 240.8 | 14.2 | 51.8 | 14.8 |
| 1 −1 6 | 2.5388 | 35.32 | 2 | 162.5 | 6.4 | 39.2 | 8.5 |
| 0 2 −7 | 2.4128 | 37.24 | 2 | 234.7 | 12.0 | 59.4 | 17.6 |
| −1 1 6 | 2.3932 | 37.55 | 2 | 196.3 | 8.2 | 55.7 | 15.3 |
| 1 1 6 | 2.3918 | 37.58 | 2 | 196.8 | 8.3 | 55.6 | 15.2 |
| 1 1 −7 | 2.3332 | 38.56 | 2 | 384.0 | 29.7 | 78.1 | 28.7 |
| 1 −1 7 | 2.3329 | 38.56 | 2 | 380.3 | 29.1 | 77.3 | 28.1 |
| 0 2 6 | 2.3315 | 38.58 | 2 | 321.0 | 20.7 | 67.3 | 21.3 |
| 0 3 −3 | 2.3074 | 39.00 | 2 | 76.0 | 1.1 | 11.8 | 0.6 |
| 0 0 9 | 2.3045 | 39.06 | 2 | 41.1 | 0.3 | 17.2 | 1.4 |
| 1 1 −8 | 2.1471 | 42.05 | 2 | 175.2 | 5.1 | 25.5 | 2.6 |
| 1 −1 8 | 2.1467 | 42.06 | 2 | 176.4 | 5.2 | 26.4 | 2.8 |
| 0 2 7 | 2.1445 | 42.10 | 2 | 189.7 | 6.0 | 30.5 | 3.7 |
| 0 0 10 | 2.0740 | 43.60 | 2 | 19.8 | 0.1 | 23.2 | 2.0 |
| 0 1 −10 | 2.0570 | 43.98 | 2 | 83.9 | 1.1 | 14.4 | 0.8 |
| 0 2 −9 | 2.0428 | 44.31 | 2 | 69.2 | 0.7 | 22.9 | 1.9 |
| 1 −3 1 | 2.0415 | 44.34 | 2 | 530.2 | 41.4 | 102.0 | 38.2 |
| 1 3 −1 | 2.0405 | 44.36 | 2 | 529.8 | 41.3 | 101.9 | 38.0 |
| 1 −3 2 | 2.0327 | 44.54 | 2 | 103.1 | 1.6 | 27.0 | 2.6 |
| 1 3 −2 | 2.0317 | 44.56 | 2 | 109.8 | 1.8 | 28.5 | 2.9 |
| −1 1 8 | 2.0289 | 44.63 | 2 | 100.8 | 1.5 | 27.3 | 2.7 |
| 1 1 8 | 2.0278 | 44.65 | 2 | 108.7 | 1.7 | 29.1 | 3.1 |
| 2 0 0 | 2.0236 | 44.75 | 2 | 552.2 | 44.0 | 105.9 | 40.5 |
| 1 1 −9 | 1.9811 | 45.76 | 2 | 167.2 | 3.8 | 5.8 | 0.1 |
| 1 −1 9 | 1.9807 | 45.77 | 2 | 167.9 | 3.9 | 5.4 | 0.1 |
| 0 2 8 | 1.9781 | 45.84 | 2 | 218.0 | 6.5 | 10.9 | 0.4 |
| 1 −3 4 | 1.9606 | 46.27 | 2 | 67.3 | 0.6 | 36.8 | 4.6 |
| 1 3 −4 | 1.9599 | 46.29 | 2 | 69.0 | 0.6 | 37.0 | 4.7 |
| −1 3 2 | 1.9553 | 46.40 | 2 | 179.6 | 4.3 | 55.8 | 10.6 |
| 1 3 2 | 1.9542 | 46.43 | 2 | 177.3 | 4.2 | 55.4 | 10.4 |
| 2 0 −3 | 1.9423 | 46.73 | 2 | 126.8 | 2.1 | 47.4 | 7.5 |
| 2 0 3 | 1.9419 | 46.74 | 2 | 122.2 | 2.0 | 46.7 | 7.3 |
| 1 −3 5 | 1.9028 | 47.76 | 2 | 107.4 | 1.4 | 33.1 | 3.5 |
| 1 3 −5 | 1.9022 | 47.78 | 2 | 106.7 | 1.4 | 33.5 | 3.6 |
| 0 2 −10 | 1.8880 | 48.16 | 2 | 442.9 | 24.0 | 85.7 | 23.4 |
| 2 0 −4 | 1.8854 | 48.23 | 2 | 51.2 | 0.3 | 21.4 | 1.5 |
| 2 0 4 | 1.8849 | 48.24 | 2 | 54.5 | 0.4 | 20.7 | 1.4 |
| −1 1 9 | 1.8762 | 48.48 | 2 | 465.6 | 26.1 | 91.0 | 26.1 |
| 1 1 9 | 1.8753 | 48.50 | 2 | 463.3 | 25.8 | 90.6 | 25.8 |
| 1 −3 6 | 1.8353 | 49.63 | 2 | 102.3 | 1.2 | 23.0 | 1.6 |
| 1 3 −6 | 1.8348 | 49.65 | 2 | 106.1 | 1.3 | 22.7 | 1.6 |
| 0 2 9 | 1.8307 | 49.76 | 2 | 29.2 | 0.1 | 23.0 | 1.6 |
| 2 0 5 | 1.8184 | 50.13 | 2 | 67.2 | 0.5 | 19.0 | 1.1 |
| 0 4 −1 | 1.7716 | 51.54 | 2 | 10.6 | 0.0 | 21.7 | 1.3 |
| 0 4 −2 | 1.7704 | 51.58 | 2 | 115.8 | 1.4 | 8.6 | 0.2 |
| 1 −3 7 | 1.7617 | 51.86 | 2 | 298.5 | 9.2 | 19.2 | 1.0 |
| 1 3 −7 | 1.7613 | 51.87 | 2 | 296.9 | 9.1 | 19.1 | 1.0 |
| 2 −2 1 | 1.7574 | 51.99 | 2 | 58.4 | 0.4 | 21.3 | 1.3 |
| 2 2 −1 | 1.7565 | 52.02 | 2 | 57.2 | 0.3 | 21.8 | 1.3 |
| −1 3 5 | 1.7540 | 52.10 | 2 | 305.2 | 9.5 | 14.8 | 0.6 |
| 1 3 5 | 1.7530 | 52.13 | 2 | 306.5 | 9.6 | 15.1 | 0.6 |
| 0 3 −9 | 1.7519 | 52.17 | 2 | 109.6 | 1.2 | 20.4 | 1.2 |
| 0 2 −11 | 1.7511 | 52.19 | 2 | 91.5 | 0.9 | 28.2 | 2.2 |
| 2 0 −6 | 1.7467 | 52.34 | 2 | 314.6 | 10.0 | 18.8 | 1.0 |
| 2 0 6 | 1.7460 | 52.36 | 2 | 317.5 | 10.2 | 19.1 | 1.0 |
| −2 2 1 | 1.7400 | 52.55 | 2 | 108.3 | 1.2 | 12.5 | 0.4 |
| 0 4 1 | 1.7364 | 52.67 | 2 | 156.4 | 2.4 | 2.5 | 0.0 |
| 0 4 −4 | 1.7306 | 52.86 | 2 | 233.1 | 5.4 | 51.6 | 7.3 |
| 0 0 12 | 1.7284 | 52.93 | 2 | 333.5 | 11.0 | 67.0 | 12.2 |
| −2 2 2 | 1.7137 | 53.42 | 2 | 367.8 | 13.1 | 77.8 | 16.2 |
| 2 2 2 | 1.7126 | 53.46 | 2 | 372.9 | 13.4 | 78.9 | 16.7 |
| 0 4 2 | 1.7021 | 53.81 | 2 | 204.8 | 4.0 | 1.9 | 0.0 |
| 0 4 −5 | 1.6944 | 54.08 | 2 | 313.1 | 9.2 | 73.2 | 14.1 |
| 2 −2 4 | 1.6929 | 54.13 | 2 | 251.4 | 5.9 | 5.4 | 0.1 |
| 2 2 −4 | 1.6924 | 54.15 | 2 | 254.5 | 6.1 | 5.5 | 0.1 |
| −2 2 3 | 1.6775 | 54.67 | 2 | 162.2 | 2.4 | 45.0 | 5.2 |
| 2 2 3 | 1.6764 | 54.71 | 2 | 153.0 | 2.1 | 42.9 | 4.7 |
| 0 2 −12 | 1.6301 | 56.40 | 2 | 87.2 | 0.6 | 26.9 | 1.8 |
| 0 4 4 | 1.6094 | 57.19 | 2 | 124.8 | 1.3 | 34.1 | 2.8 |
| 0 4 −7 | 1.5991 | 57.59 | 2 | 92.5 | 0.7 | 29.4 | 2.1 |
| 0 0 13 | 1.5954 | 57.74 | 2 | 206.9 | 3.5 | 53.4 | 6.8 |
| 0 2 11 | 1.5854 | 58.14 | 2 | 117.1 | 1.1 | 0.5 | 0.0 |
| −2 2 5 | 1.5830 | 58.23 | 2 | 188.2 | 2.8 | 48.2 | 5.4 |
| 2 2 5 | 1.5819 | 58.28 | 2 | 191.0 | 2.9 | 49.2 | 5.6 |
| 0 4 5 | 1.5550 | 59.39 | 2 | 121.3 | 1.1 | 46.7 | 5.0 |
| 2 −2 7 | 1.5505 | 59.58 | 2 | 184.0 | 2.6 | 55.4 | 6.9 |
| 2 2 −7 | 1.5504 | 59.58 | 2 | 182.6 | 2.5 | 55.4 | 6.9 |
| 0 4 −8 | 1.5442 | 59.85 | 2 | 311.1 | 7.2 | 74.9 | 12.6 |
| −2 2 6 | 1.5288 | 60.51 | 2 | 252.7 | 4.6 | 63.1 | 8.8 |
| 2 2 6 | 1.5277 | 60.56 | 2 | 247.6 | 4.5 | 61.6 | 8.4 |
| −1 1 12 | 1.5155 | 61.10 | 2 | 19.4 | 0.0 | 25.5 | 1.4 |
| 1 1 12 | 1.5149 | 61.12 | 2 | 17.7 | 0.0 | 25.1 | 1.4 |
| 1 1 −13 | 1.4861 | 62.44 | 2 | 198.8 | 2.7 | 6.4 | 0.1 |
| 1 −1 13 | 1.4858 | 62.46 | 2 | 197.6 | 2.7 | 6.5 | 0.1 |
| 0 2 12 | 1.4831 | 62.58 | 2 | 165.5 | 1.9 | 0.7 | 0.0 |
| −2 2 7 | 1.4723 | 63.09 | 2 | 146.6 | 1.4 | 26.9 | 1.5 |
| 2 2 7 | 1.4713 | 63.14 | 2 | 149.4 | 1.5 | 28.8 | 1.7 |
| 1 −3 11 | 1.4585 | 63.76 | 2 | 18.2 | 0.0 | 22.5 | 1.0 |
| 1 3 −11 | 1.4585 | 63.76 | 2 | 16.7 | 0.0 | 23.0 | 1.1 |
| 0 4 7 | 1.4398 | 64.69 | 2 | 137.7 | 1.2 | 35.5 | 2.5 |
| 2 −2 9 | 1.4376 | 64.80 | 2 | 64.3 | 0.3 | 23.7 | 1.1 |
| 0 2 −14 | 1.4276 | 65.31 | 2 | 57.6 | 0.2 | 27.1 | 1.4 |
| −2 2 8 | 1.4150 | 65.96 | 2 | 173.3 | 1.8 | 9.5 | 0.2 |
| 2 2 8 | 1.4140 | 66.02 | 2 | 175.8 | 1.9 | 9.2 | 0.2 |
| 0 0 15 | 1.3827 | 67.71 | 2 | 121.8 | 0.8 | 38.4 | 2.8 |
| 0 4 8 | 1.3817 | 67.76 | 2 | 363.2 | 7.5 | 83.6 | 13.1 |
| 2 2 −10 | 1.3805 | 67.83 | 2 | 358.7 | 7.3 | 80.0 | 12.0 |
| 2 −2 10 | 1.3804 | 67.84 | 2 | 356.0 | 7.2 | 79.4 | 11.8 |

### Limits

As a test, six supercells were drawn from the harmonic phonons' own distribution of displacements, with zero-point motion. This is the rms force that the harmonic constants miss in them, as a share of the whole, at the first of 100, 300 and 600 K where it passes 40%. A large share need not shift an element's mean frequency much.

| T (K) | All atoms of S188 | Fe | Ni | Zn | I |
| --- | --- | --- | --- | --- | --- |
| 600 | 43% | 54% | 44% | 39% | 41% |

Texture, absorption, anomalous scattering and diffuse scattering are left out. The neutron pattern is the nuclei's alone, with no magnetic lines. In S188 43% of the rms force at 600 K isn't harmonic, so its values at that temperature and above are rough. No separate long-range electric term is added to the phonons, so the splitting of longitudinal from transverse optical modes is missing at Γ and rough near it. Fluorescence from Fe would raise the background at this wavelength (copper Kα₁).

## Local structure and the atoms' vibrations of polymorph S188

The phonons here are calculated in the learned interatomic potential that was used for the structure search.

Total scattering and X-ray absorption fine structure see distances between atoms, blurred by vibration. Neighbours tend to move together, so the blur is less than their separate motions would give. For two atoms joined by the unit vector d, the mean square relative displacement is σ² = d·U₁·d + d·U₂·d − 2⟨(d·u₁)(d·u₂)⟩, where U is an atom's own mean square displacement and the last term is summed over all the phonons with their phases.

### Polymorph S188

The phonons are the learned potential's, from a supercell of 216 atoms and a mesh of 20×12×4 wave vectors. Distances are those of its static structure, with no thermal expansion.

#### Near contacts

Each row is a set of contacts that symmetry makes equal, in the first shell of its two elements. Two elements are listed if their shortest distance is within 1.25 times the larger of their nearest-neighbour distances. A shell ends at the widest gap in their distances that begins within 1.35 times the shortest. σ² is in Å². The last column is the share of the two atoms' separate motion at 300 K that their moving together removes.

| Pair | Length (Å) | In the primitive cell | σ² at 20 K | σ² at 100 K | σ² at 200 K | σ² at 300 K | σ² at 450 K | σ² at 600 K | Correlation |
| --- | --- | --- | --- | --- | --- | --- | --- | --- | --- |
| Fe–I | 2.824 | 2 | 0.0033 | 0.0047 | 0.0080 | 0.0115 | 0.0170 | 0.0226 | 66% |
| Fe–I | 2.825 | 2 | 0.0033 | 0.0047 | 0.0080 | 0.0115 | 0.0170 | 0.0225 | 65% |
| Fe–I | 2.827 | 2 | 0.0033 | 0.0048 | 0.0081 | 0.0118 | 0.0174 | 0.0231 | 66% |
| Fe–I | 2.831 | 2 | 0.0033 | 0.0049 | 0.0083 | 0.0121 | 0.0178 | 0.0236 | 65% |
| Fe–I | 2.833 | 1 | 0.0034 | 0.0049 | 0.0083 | 0.0121 | 0.0179 | 0.0237 | 65% |
| Fe–I | 2.834 | 1 | 0.0034 | 0.0049 | 0.0084 | 0.0122 | 0.0179 | 0.0238 | 65% |
| Fe–I | 2.834 | 1 | 0.0034 | 0.0049 | 0.0084 | 0.0121 | 0.0179 | 0.0237 | 65% |
| Fe–I | 2.836 | 1 | 0.0034 | 0.0050 | 0.0085 | 0.0123 | 0.0181 | 0.0240 | 65% |
| Ni–I | 2.761 | 2 | 0.0031 | 0.0045 | 0.0075 | 0.0109 | 0.0161 | 0.0213 | 60% |
| Ni–I | 2.764 | 2 | 0.0032 | 0.0046 | 0.0077 | 0.0112 | 0.0165 | 0.0218 | 60% |
| Ni–I | 2.766 | 2 | 0.0032 | 0.0046 | 0.0078 | 0.0113 | 0.0167 | 0.0221 | 60% |
| Ni–I | 2.769 | 2 | 0.0032 | 0.0047 | 0.0080 | 0.0116 | 0.0171 | 0.0227 | 59% |
| Ni–I | 2.770 | 1 | 0.0032 | 0.0047 | 0.0079 | 0.0115 | 0.0169 | 0.0224 | 60% |
| Ni–I | 2.772 | 1 | 0.0033 | 0.0047 | 0.0081 | 0.0117 | 0.0173 | 0.0229 | 59% |
| Ni–I | 2.777 | 1 | 0.0033 | 0.0049 | 0.0083 | 0.0121 | 0.0178 | 0.0236 | 58% |
| Ni–I | 2.778 | 1 | 0.0033 | 0.0048 | 0.0083 | 0.0120 | 0.0177 | 0.0235 | 58% |
| Zn–I | 2.589 | 2 | 0.0021 | 0.0025 | 0.0038 | 0.0053 | 0.0077 | 0.0102 | 86% |
| Zn–I | 2.591 | 2 | 0.0021 | 0.0025 | 0.0038 | 0.0054 | 0.0078 | 0.0102 | 86% |
| Zn–I | 2.606 | 1 | 0.0022 | 0.0027 | 0.0042 | 0.0059 | 0.0087 | 0.0114 | 90% |
| Zn–I | 2.609 | 1 | 0.0022 | 0.0028 | 0.0043 | 0.0060 | 0.0088 | 0.0116 | 86% |
| Zn–I | 2.610 | 1 | 0.0023 | 0.0028 | 0.0043 | 0.0061 | 0.0088 | 0.0117 | 90% |
| Zn–I | 2.610 | 1 | 0.0023 | 0.0028 | 0.0043 | 0.0061 | 0.0088 | 0.0117 | 86% |

Where a shell is narrow, a measurement sees its thermal σ² and the static variance of its lengths added together. By kind, and split at any gap of over 0.2 Å, these are:

| Pair | Contacts in the primitive cell | Mean length (Å) | Static variance (Å²) | Thermal σ² at 20 K (Å²) | At 300 K | Range of lengths (Å) | Range of σ² at 300 K |
| --- | --- | --- | --- | --- | --- | --- | --- |
| Fe–I | 12 | 2.829 | 0.0000 | 0.0033 | 0.0119 | 2.824 to 2.836 | 0.0115 to 0.0123 |
| Ni–I | 12 | 2.768 | 0.0000 | 0.0032 | 0.0114 | 2.761 to 2.778 | 0.0109 to 0.0121 |
| Zn–I | 8 | 2.599 | 0.0001 | 0.0022 | 0.0057 | 2.589 to 2.610 | 0.0053 to 0.0061 |

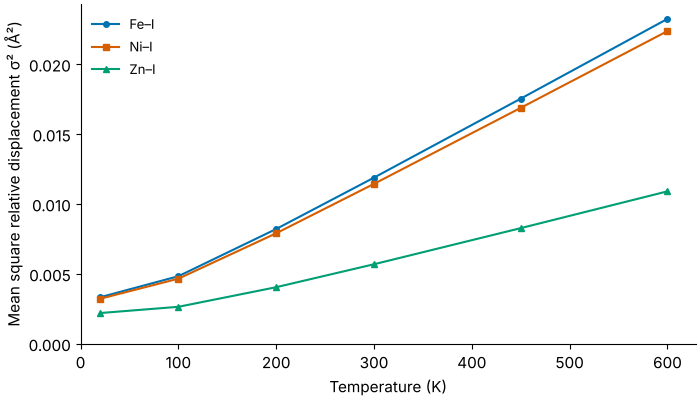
The mean σ² of each kind of near contact in S188. A stiff bond has a small value that rises slowly.

#### Pair distribution

Every pair within 13.5 Å adds a Gaussian of variance σ² at its distance. With ρᵢⱼ(r) the pairs of two elements per Å and per atom, each counted from both of its atoms, ρ the atoms per Å³ and w an element's weight, G(r) = Σ wᵢ·wⱼ·ρᵢⱼ(r)/(⟨w⟩²·r) − 4πr·ρ. Here ρ = 1/31.755. For X-rays w is taken as the atomic number, and for neutrons it is the natural element's scattering length in pymatgen's table. At 300 K, in 1/Å²:

| r (Å) | X-rays | neutrons |
| --- | --- | --- |
| 1.20 | −0.47 | −0.47 |
| 1.30 | −0.51 | −0.51 |
| 1.40 | −0.55 | −0.55 |
| 1.50 | −0.59 | −0.59 |
| 1.60 | −0.63 | −0.63 |
| 1.70 | −0.67 | −0.67 |
| 1.80 | −0.71 | −0.71 |
| 1.90 | −0.75 | −0.75 |
| 2.00 | −0.79 | −0.79 |
| 2.10 | −0.83 | −0.83 |
| 2.20 | −0.87 | −0.87 |
| 2.30 | −0.91 | −0.91 |
| 2.40 | −0.90 | −0.90 |
| 2.50 | −0.28 | −0.26 |
| 2.60 | 0.96 | 1.32 |
| 2.70 | 1.24 | 2.61 |
| 2.80 | 1.36 | 3.31 |
| 2.90 | 0.39 | 1.62 |
| 3.00 | −0.74 | −0.37 |
| 3.10 | −1.15 | −1.09 |
| 3.20 | −1.22 | −1.19 |
| 3.30 | −1.26 | −1.22 |
| 3.40 | −1.31 | −1.29 |
| 3.50 | −1.31 | −1.34 |
| 3.60 | −1.06 | −1.23 |
| 3.70 | −0.22 | −0.75 |
| 3.80 | 1.19 | 0.32 |
| 3.90 | 2.96 | 2.10 |
| 4.00 | 4.38 | 3.66 |
| 4.10 | 3.95 | 3.18 |
| 4.20 | 2.19 | 1.27 |
| 4.30 | 0.72 | −0.17 |
| 4.40 | −0.13 | −0.79 |
| 4.50 | −0.64 | −1.02 |
| 4.60 | −0.88 | −0.99 |
| 4.70 | −0.79 | −0.57 |
| 4.80 | −0.45 | 0.19 |
| 4.90 | −0.30 | 0.57 |
| 5.00 | −0.63 | 0.08 |
| 5.10 | −1.13 | −0.72 |
| 5.20 | −1.36 | −1.11 |
| 5.30 | −1.25 | −1.00 |
| 5.40 | −0.83 | −0.63 |
| 5.50 | −0.26 | −0.29 |
| 5.60 | 0.10 | −0.22 |
| 5.70 | 0.01 | −0.49 |
| 5.80 | −0.39 | −0.92 |
| 5.90 | −0.84 | −1.27 |
| 6.00 | −1.16 | −1.38 |
| 6.10 | −1.13 | −1.00 |
| 6.20 | −0.64 | 0.04 |
| 6.30 | −0.07 | 1.14 |
| 6.40 | −0.07 | 1.16 |
| 6.50 | −0.58 | 0.17 |
| 6.60 | −0.79 | −0.56 |
| 6.70 | −0.11 | −0.29 |
| 6.80 | 1.38 | 0.81 |
| 6.90 | 2.82 | 1.97 |
| 7.00 | 3.13 | 2.20 |
| 7.10 | 2.11 | 1.25 |
| 7.20 | 0.64 | −0.06 |
| 7.30 | −0.38 | −0.91 |
| 7.40 | −0.66 | −1.09 |
| 7.50 | −0.38 | −0.74 |
| 7.60 | 0.11 | −0.10 |
| 7.70 | 0.49 | 0.53 |
| 7.80 | 0.68 | 1.03 |
| 7.90 | 0.84 | 1.46 |
| 8.00 | 0.86 | 1.60 |

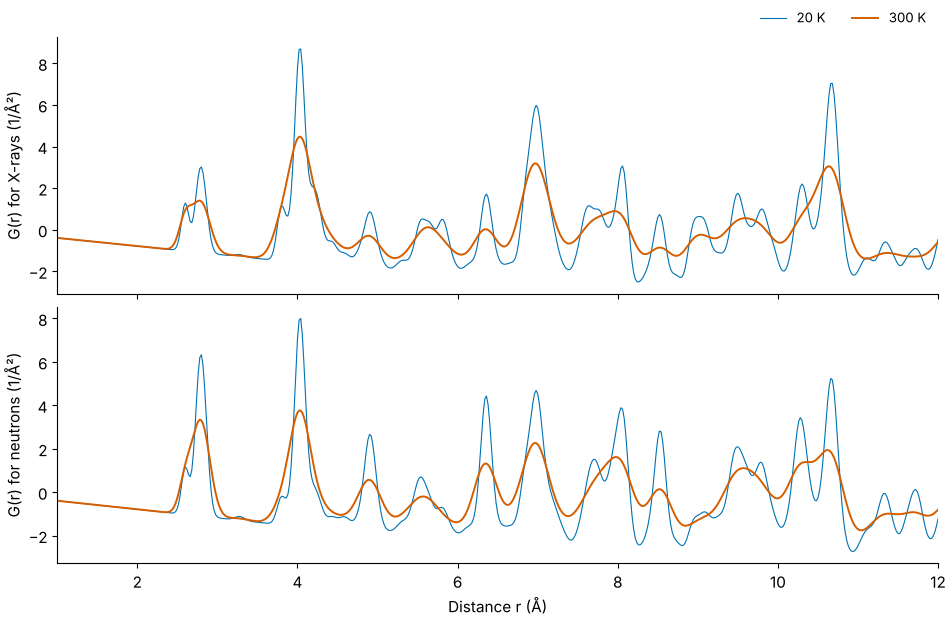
The reduced pair distribution function of S188 at 20 and 300 K, weighted for X-rays and for neutrons. The peaks' widths come from harmonic vibration alone, with no instrument's blur.

#### Kinetic energies and isotopes

An atom's kinetic energy K is half of its share of every mode's energy, and its mean force constant is its mass times its mean square angular frequency. K exceeds the classical 3kT/2 by an amount that, when hot, goes as the force constant over the mass, so among one element's sites the stiffest draws the heavy isotopes most. Modes too soft to count elsewhere are given their classical energy here. For a nominal isotope one unit heavier than the element's mean mass m, whether or not it has one, ln β = (K/kT − 3/2)/(m + 1), to first order in the mass. For the first site below at 300 K that is (40.147/25.852 − 1.5)/(55.84 + 1) = 0.93×10⁻³. Between two phases at equilibrium the difference of their 1000 ln β is the vibrational part of the fractionation, per thousand. In the heaviest elements the nucleus's size matters more.

| Element | Atoms | Nearest neighbour (Å) | K at 20 K (meV) | K at 300 K | K at 600 K | Force constant (N/m) | 1000 ln β at 300 K | At 600 K |
| --- | --- | --- | --- | --- | --- | --- | --- | --- |
| Fe | 1 | 2.827 | 12.123 | 40.147 | 78.245 | 61 | 0.93 | 0.23 |
| Fe | 1 | 2.824 | 12.216 | 40.168 | 78.256 | 62 | 0.95 | 0.24 |
| Ni | 1 | 2.761 | 12.741 | 40.238 | 78.291 | 69 | 0.95 | 0.24 |
| Ni | 1 | 2.766 | 12.626 | 40.211 | 78.277 | 67 | 0.93 | 0.23 |
| Zn | 1 | 2.589 | 13.627 | 40.655 | 78.504 | 99 | 1.09 | 0.28 |
| Zn | 1 | 2.591 | 13.627 | 40.655 | 78.504 | 99 | 1.09 | 0.28 |
| I | 1 | 2.761 | 8.422 | 39.439 | 77.888 | 67 | 0.20 | 0.05 |
| I | 1 | 2.766 | 8.334 | 39.425 | 77.880 | 65 | 0.20 | 0.05 |
| I | 1 | 2.589 | 8.480 | 39.589 | 77.965 | 82 | 0.25 | 0.06 |
| I | 1 | 2.824 | 8.178 | 39.413 | 77.875 | 64 | 0.19 | 0.05 |
| I | 1 | 2.827 | 8.165 | 39.410 | 77.873 | 64 | 0.19 | 0.05 |
| I | 1 | 2.825 | 8.191 | 39.414 | 77.875 | 64 | 0.19 | 0.05 |
| I | 1 | 2.764 | 8.352 | 39.428 | 77.882 | 66 | 0.20 | 0.05 |
| I | 1 | 2.591 | 8.441 | 39.582 | 77.961 | 82 | 0.24 | 0.06 |
| I | 1 | 2.610 | 8.309 | 39.546 | 77.943 | 78 | 0.23 | 0.06 |
| I | 1 | 2.606 | 8.344 | 39.554 | 77.947 | 79 | 0.23 | 0.06 |
| I | 1 | 2.831 | 8.063 | 39.395 | 77.866 | 62 | 0.19 | 0.05 |
| I | 1 | 2.769 | 8.272 | 39.416 | 77.876 | 64 | 0.19 | 0.05 |

### Limits

As a test, six supercells were drawn from the harmonic phonons' own distribution of displacements, with zero-point motion. This is the rms force that the harmonic constants miss in them, as a share of the whole, at the first of 100, 300 and 600 K where it passes 40%. A large share need not shift an element's mean frequency much.

| T (K) | All atoms of S188 | Fe | Ni | Zn | I |
| --- | --- | --- | --- | --- | --- |
| 600 | 43% | 54% | 44% | 39% | 41% |

The motion is harmonic, so the peaks are symmetric. These values have no error bar of their own. The potential has no spins, so magnetic order, its heat capacity and its coupling to the lattice are left out. In S188 43% of the rms force at 600 K isn't harmonic, so its values at that temperature and above are rough. No separate long-range electric term is added to the phonons, so the splitting of longitudinal from transverse optical modes is missing at Γ and rough near it.

## Optical properties of ZnFeNiI6 in polymorph S188

It is one ordered structure, in space group P1.

#### Set-up

The cell has 18 atoms, and these vectors in Å, which fix the axes x, y and z and all fractional coordinates: a₁ = (4.0278, 0.0005, -0.0030); a₂ = (0.0034, 7.0511, 0.0085); a₃ = (0.0080, 2.5315, 20.5101). The ground state is that of r²SCAN+rVV10 in VASP, at 600 eV on a 6×4×1 mesh, with 176 valence electrons. A Hubbard U − J of 2.2 eV on the d shell of Fe and 2.3 eV on the d shell of Ni is added, as calculated in VASP for this composition, chosen within the range tried to match HSE06's moment, and the structure is kept as it was relaxed, without a U and with the relaxation's own spins. The spins are in the lowest collinear order that was found for a cell of 18 atoms, with opposed sublattices.

```
       N       E                     dE             d eps       ncg     rms          rms(c)
DAV:   1     0.309128212769E+04    0.30913E+04   -0.71802E+04  8300   0.270E+03
DAV:   2     0.418716882741E+03   -0.26726E+04   -0.25318E+04  9570   0.107E+03
DAV:   3    -0.259470083411E+03   -0.67819E+03   -0.63324E+03 12260   0.668E+02
DAV:   4    -0.382140595683E+03   -0.12267E+03   -0.11837E+03 12320   0.317E+02
DAV:   5    -0.405995865198E+03   -0.23855E+02   -0.23245E+02 12300   0.142E+02
DAV:   6    -0.412192408503E+03   -0.61965E+01   -0.60524E+01 12320   0.830E+01    0.406E+01
DAV:   7    -0.364043034486E+03    0.48149E+02   -0.17361E+02 11020   0.269E+02    0.277E+01
DAV:   8    -0.365740124898E+03   -0.16971E+01   -0.27517E+01 11590   0.148E+02    0.396E+01
DAV:   9    -0.365099846919E+03    0.64028E+00   -0.37108E+01 11360   0.909E+01    0.178E+01
DAV:  10    -0.365370699823E+03   -0.27085E+00   -0.27454E+00 11560   0.576E+01    0.113E+01
DAV:  11    -0.366580364884E+03   -0.12097E+01   -0.30574E+00 11320   0.435E+01    0.117E+01
DAV:  12    -0.366830324092E+03   -0.24996E+00   -0.38824E+00 11450   0.248E+01    0.112E+01
DAV:  13    -0.367135394344E+03   -0.30507E+00   -0.25758E+00 11590   0.278E+01    0.530E+00
DAV:  14    -0.367478281103E+03   -0.34289E+00   -0.94153E-01 12190   0.129E+01    0.517E+00
DAV:  15    -0.367577215382E+03   -0.98934E-01   -0.14666E-01 12290   0.341E+00    0.515E+00
DAV:  16    -0.367763308973E+03   -0.18609E+00   -0.13052E-01 11820   0.470E+00    0.458E+00
DAV:  17    -0.368054057125E+03   -0.29075E+00   -0.65698E-01 11880   0.190E+01    0.235E+00
DAV:  18    -0.368102944883E+03   -0.48888E-01   -0.20163E-01 12150   0.112E+01    0.136E+00
DAV:  19    -0.368112960102E+03   -0.10015E-01   -0.33685E-02 12300   0.367E+00    0.106E+00
DAV:  20    -0.368111775495E+03    0.11846E-02   -0.15809E-02 12200   0.363E+00    0.819E-01
DAV:  21    -0.368105754165E+03    0.60213E-02   -0.23637E-02 11900   0.481E+00    0.611E-01
DAV:  22    -0.368096214521E+03    0.95396E-02   -0.55688E-02 11820   0.639E+00    0.478E-01
DAV:  23    -0.368097156268E+03   -0.94175E-03   -0.58989E-02 12140   0.422E+00    0.308E-01
DAV:  24    -0.368098855068E+03   -0.16988E-02   -0.15092E-02 11630   0.853E-01    0.393E-01
DAV:  25    -0.368098968254E+03   -0.11319E-03   -0.13628E-03 12320   0.411E-01    0.441E-01
DAV:  26    -0.368098974158E+03   -0.59043E-05   -0.40285E-04 11620   0.277E-01    0.403E-01
DAV:  27    -0.368098869878E+03    0.10428E-03   -0.21873E-02 11900   0.292E+00    0.186E-01
DAV:  28    -0.368099379535E+03   -0.50966E-03   -0.29435E-03 12100   0.594E-01    0.141E-01
DAV:  29    -0.368099630499E+03   -0.25096E-03   -0.99689E-04 12050   0.527E-01    0.132E-01
DAV:  30    -0.368099718527E+03   -0.88028E-04   -0.24923E-04  8140   0.202E-01    0.122E-01
DAV:  31    -0.368099801992E+03   -0.83465E-04   -0.15383E-04  8490   0.123E-01    0.116E-01
DAV:  32    -0.368100007620E+03   -0.20563E-03   -0.36523E-04  7890   0.230E-01    0.110E-01
DAV:  33    -0.368100349810E+03   -0.34219E-03   -0.10569E-03  9250   0.407E-01    0.981E-02
DAV:  34    -0.368100779439E+03   -0.42963E-03   -0.14063E-03 11510   0.437E-01    0.908E-02
DAV:  35    -0.368101219012E+03   -0.43957E-03   -0.18316E-03  9950   0.478E-01    0.913E-02
DAV:  36    -0.368102544598E+03   -0.13256E-02   -0.26437E-02 11660   0.170E+00    0.849E-02
DAV:  37    -0.368103610852E+03   -0.10663E-02   -0.15596E-02 11810   0.119E+00    0.769E-02
DAV:  38    -0.368104248595E+03   -0.63774E-03   -0.53381E-03 11430   0.763E-01    0.708E-02
DAV:  39    -0.368104449443E+03   -0.20085E-03   -0.76345E-04 10030   0.248E-01    0.725E-02
DAV:  40    -0.368104666735E+03   -0.21729E-03   -0.11304E-03  9330   0.336E-01    0.715E-02
DAV:  41    -0.368105109620E+03   -0.44288E-03   -0.52984E-03 11220   0.735E-01    0.658E-02
DAV:  42    -0.368105625126E+03   -0.51551E-03   -0.11489E-02 11630   0.106E+00    0.661E-02
DAV:  43    -0.368105814122E+03   -0.18900E-03   -0.95301E-04 11440   0.205E-01    0.576E-02
DAV:  44    -0.368105970674E+03   -0.15655E-03   -0.10972E-03  9280   0.322E-01    0.553E-02
DAV:  45    -0.368105944938E+03    0.25736E-04   -0.13792E-04  6850   0.112E-01    0.570E-02
DAV:  46    -0.368105890232E+03    0.54706E-04   -0.98205E-05  5990   0.116E-01    0.578E-02
DAV:  47    -0.368106183640E+03   -0.29341E-03   -0.45853E-03 10840   0.713E-01    0.588E-02
DAV:  48    -0.368106339716E+03   -0.15608E-03   -0.10932E-03 10320   0.283E-01    0.625E-02
DAV:  49    -0.368106669153E+03   -0.32944E-03   -0.11625E-02 11020   0.105E+00    0.752E-02
DAV:  50    -0.368106915913E+03   -0.24676E-03   -0.25843E-03 11590   0.417E-01    0.922E-02
DAV:  51    -0.368107005647E+03   -0.89734E-04   -0.38561E-04  8240   0.164E-01    0.938E-02
DAV:  52    -0.368107071730E+03   -0.66083E-04   -0.40167E-04  7810   0.277E-01    0.850E-02
DAV:  53    -0.368107038806E+03    0.32924E-04   -0.76202E-04  9560   0.362E-01    0.927E-02
DAV:  54    -0.368107006809E+03    0.31997E-04   -0.23932E-04  7650   0.164E-01    0.907E-02
DAV:  55    -0.368106969706E+03    0.37103E-04   -0.24933E-04  8270   0.157E-01    0.946E-02
DAV:  56    -0.368107186508E+03   -0.21680E-03   -0.17428E-03  9660   0.401E-01    0.812E-02
DAV:  57    -0.368107214425E+03   -0.27916E-04   -0.15086E-04  8390   0.121E-01    0.795E-02
DAV:  58    -0.368107408953E+03   -0.19453E-03   -0.29135E-03 10590   0.481E-01    0.707E-02
DAV:  59    -0.368107432572E+03   -0.23619E-04   -0.14449E-04  9730   0.557E-02    0.746E-02
DAV:  60    -0.368107434828E+03   -0.22560E-05   -0.97558E-06  5380   0.274E-02
   1 F= -.36810743E+03 E0= -.36810743E+03  d E =-.910553E-11  mag=     3.9994
```

Its density was then held while many empty bands were found on other meshes. ε₂ is the sum of the squared dipoles of all the vertical transitions at each energy, integrated by tetrahedra, and ε₁ follows from it by the Kramers–Kronig relation. This treats electrons and holes as independent, so it has no excitons, no local fields and no transitions that need a phonon. These are the optical run's main settings.

```
ENCUT = 600
NBANDS = 261
ISMEAR = -5
SIGMA = 0.03
ISPIN = 2
LDAU = True
LDAUL = 2 2 -1 -1
LDAUU = 2.2 2.3 0.0 0.0
METAGGA = R2SCAN
LUSE_VDW = True
BPARAM = 11.95
CPARAM = 0.0093
ICHARG = 11
LOPTICS = True
OMEGAMAX = 120
NEDOS = 12001
CSHIFT = 1e-06
```

#### Convergence

On the 4×2×1 mesh VASP's real part begins with the static tensor:

```
  frequency dependent      REAL DIELECTRIC FUNCTION (independent particle, no local field effects) density-density
     E(ev)        X           Y           Z          XY          YZ          ZX
    0.000000    5.680741    5.516539    5.052829    0.006959    0.080193    0.013333
```

On the 6×3×2 mesh VASP's real part begins with the static tensor:

```
  frequency dependent      REAL DIELECTRIC FUNCTION (independent particle, no local field effects) density-density
     E(ev)        X           Y           Z          XY          YZ          ZX
    0.000000    5.486706    5.487445    5.027918    0.001337    0.080624    0.011589
```

| Mesh | Distinct points | Bands | Complete to (eV) | Least direct gap (eV) | ε₁(0) along x | Along y | Along z | Mean |
| --- | --- | --- | --- | --- | --- | --- | --- | --- |
| 4×2×1 | 6 | 280 | 24.31 | 1.844 | 5.681 | 5.517 | 5.053 | 5.417 |
| 6×3×2 | 20 | 300 | 26.01 | 1.844 | 5.487 | 5.487 | 5.028 | 5.334 |

A run is complete up to its top band's lowest level, measured from the valence top. VASP rounds the number of bands up to suit its processors, so two meshes can have unlike numbers. The finer mesh is the one used from here on. As a check, the static limit was also summed directly from the dipoles at the mesh's points, as ε = 1 + (8π e²/V) Σ w r²/ΔE, where r² is the squared dipole as a mean over x, y and z, with e² = 14.400 eV Å, V = 582.41 Å³ and w each point's weight with its spins. That gives 5.363, against 5.334 from VASP. Up to 22 eV, where both runs are complete, this sum is 5.464 on the coarser mesh and 5.335 on the finer. The table shows how this sum and the oscillator strengths build up with the transitions' energy.

| Up to (eV) | ε₁(0) so far | Electrons' worth of strength |
| --- | --- | --- |
| 2 | 1.001 | 0.00 |
| 3 | 1.286 | 0.83 |
| 4 | 1.624 | 2.60 |
| 5 | 2.071 | 6.52 |
| 6 | 2.760 | 15.47 |
| 7 | 3.452 | 27.90 |
| 8 | 4.076 | 42.64 |
| 9 | 4.515 | 55.94 |
| 10 | 4.815 | 67.30 |
| 12 | 5.086 | 80.84 |
| 14 | 5.202 | 89.00 |
| 16 | 5.264 | 94.81 |
| 18 | 5.299 | 98.97 |
| 20 | 5.321 | 102.40 |
| 22 | 5.335 | 105.00 |
| 24 | 5.345 | 107.15 |
| 26 | 5.352 | 108.87 |
| 28 | 5.356 | 110.21 |
| 30 | 5.358 | 111.00 |
| all | 5.363 | 117.44 |

A complete set of bands would give about the cell's 176 electrons, so 59 are missing, all in transitions above 26.01 eV. One electron's strength at the energy ΔE adds (4π e² ħ²/mV)/ΔE² = 2.37 eV²/ΔE² to the static permittivity. So the permittivity here is too low, by at most 59 × 2.37/26.01² = 0.20, and by less as far as those transitions lie higher.

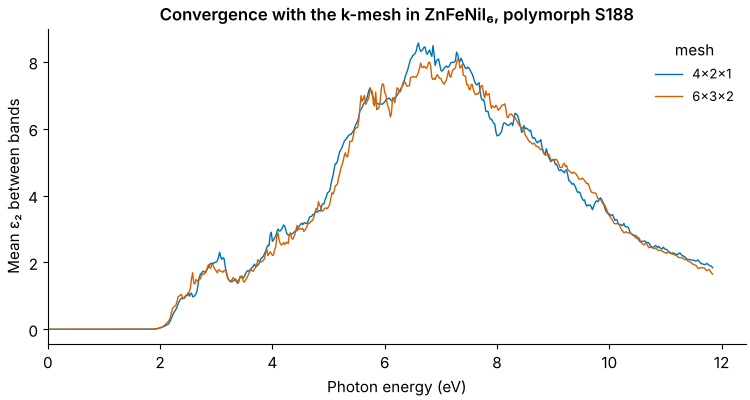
The mean ε₂ of transitions between bands on each k-mesh, as calculated, with no shift and no further smoothing.

#### The gap

The band edges were sought on the finer mesh and in a further run at the held density, at Γ and at the points where the band edges lay without a U. These are VASP's levels in eV round the gap, where the edges and the least direct gap lie.

```
 spin component 1
 k-point     1 :       0.0000    0.0000    0.5000
  band No.  band energies     occupation
     89       3.0570      1.00000
     90       3.1446      1.00000
     91       5.1480      0.00000
     92       5.2304      0.00000
 spin component 1
 k-point    14 :       0.5000    0.0000    0.5000
  band No.  band energies     occupation
     89       2.4476      1.00000
     90       2.5746      1.00000
     91       4.8655      0.00000
     92       4.9015      0.00000
 spin component 2
 k-point     3 :       0.0000    0.0000    0.0000
  band No.  band energies     occupation
     85       3.0334      1.00000
     86       3.1368      1.00000
     87       4.9812      0.00000
     88       5.2314      0.00000
```

So r²SCAN+rVV10+U has the valence top at (0, 0, 0.5), spin 1 and the conduction bottom at (0.5, 0, 0.5), spin 1, and its gap is 4.8655 − 3.1446 = 1.721 eV. The least direct gap is 1.844 eV, at Γ, spin 2.

A semilocal functional tends to make gaps too narrow, so the levels were calculated again in the hybrid HSE06, with no U. A gap needs fewer k-points than a spectrum does. It was run at 500 eV on a 4×2×1 mesh, with the points where the band edges lay without a U added at no weight where the mesh lacks them. r²SCAN+U was run first with the same settings and no rVV10, to give the starting orbitals and a gap to compare with.

```
 spin component 1
 k-point     1 :       0.0000    0.0000    0.0000
  band No.  band energies     occupation
     89       3.0534      1.00000
     90       3.1419      1.00000
     91       5.1642      0.00000
     92       5.2384      0.00000
 k-point     2 :       0.2500    0.0000    0.0000
  band No.  band energies     occupation
     89       2.6748      1.00000
     90       2.8063      1.00000
     91       4.9705      0.00000
     92       5.0219      0.00000
 k-point     3 :       0.5000    0.0000    0.0000
  band No.  band energies     occupation
     89       2.4851      1.00000
     90       2.5382      1.00000
     91       4.8882      0.00000
     92       4.9224      0.00000
 k-point     4 :       0.0000    0.5000    0.0000
  band No.  band energies     occupation
     89       2.8972      1.00000
     90       3.0175      1.00000
     91       4.9252      0.00000
     92       4.9550      0.00000
 k-point     5 :       0.2500    0.5000    0.0000
  band No.  band energies     occupation
     89       2.6200      1.00000
     90       2.6441      1.00000
     91       4.9623      0.00000
     92       4.9895      0.00000
 k-point     6 :       0.5000    0.5000    0.0000
  band No.  band energies     occupation
     89       2.7325      1.00000
     90       2.7434      1.00000
     91       5.1616      0.00000
     92       5.1731      0.00000
 k-point     7 :       0.3333    0.0000    0.0000
  band No.  band energies     occupation
     89       2.4967      1.00000
     90       2.6817      1.00000
     91       4.9874      0.00000
     92       5.0337      0.00000
 spin component 2
 k-point     1 :       0.0000    0.0000    0.0000
  band No.  band energies     occupation
     85       3.0326      1.00000
     86       3.1368      1.00000
     87       4.8768      0.00000
     88       5.2028      0.00000
 k-point     2 :       0.2500    0.0000    0.0000
  band No.  band energies     occupation
     85       2.7958      1.00000
     86       2.9568      1.00000
     87       5.3076      0.00000
     88       5.4503      0.00000
 k-point     3 :       0.5000    0.0000    0.0000
  band No.  band energies     occupation
     85       2.8631      1.00000
     86       2.9176      1.00000
     87       5.4709      0.00000
     88       5.5163      0.00000
 k-point     4 :       0.0000    0.5000    0.0000
  band No.  band energies     occupation
     85       2.9073      1.00000
     86       3.0136      1.00000
     87       4.9595      0.00000
     88       5.1643      0.00000
 k-point     5 :       0.2500    0.5000    0.0000
  band No.  band energies     occupation
     85       2.7220      1.00000
     86       2.8172      1.00000
     87       5.3453      0.00000
     88       5.5305      0.00000
 k-point     6 :       0.5000    0.5000    0.0000
  band No.  band energies     occupation
     85       2.6781      1.00000
     86       2.7767      1.00000
     87       5.1143      0.00000
     88       5.5097      0.00000
 k-point     7 :       0.3333    0.0000    0.0000
  band No.  band energies     occupation
     85       2.8114      1.00000
     86       2.9607      1.00000
     87       5.3919      0.00000
     88       5.4840      0.00000
```

Its gap is 4.8768 − 3.1419 = 1.735 eV, and its least direct gap among these few points 1.740 eV. The hybrid then took these settings and cycles.

```
ENCUT = 500
NBANDS = 105
ISPIN = 2
GGA = PE
LHFCALC = True
HFSCREEN = 0.20787
PRECFOCK = Fast
```

```
       N       E                     dE             d eps       ncg     rms          rms(c)
DAV:   1    -0.726674673351E+02   -0.72667E+02   -0.27474E+00  5370   0.243E+01    0.111E+00
DAV:   2    -0.726930108222E+02   -0.25543E-01   -0.33871E-01  5580   0.881E+00    0.698E-01
DAV:   3    -0.726976833713E+02   -0.46725E-02   -0.68642E-02  5835   0.373E+00    0.545E-01
DAV:   4    -0.726973527847E+02    0.33059E-03   -0.10326E-02  4680   0.221E+00    0.390E-01
DAV:   5    -0.726969804807E+02    0.37230E-03   -0.49744E-03  4590   0.132E+00    0.298E-01
DAV:   6    -0.726967946353E+02    0.18585E-03   -0.43193E-04  2355   0.465E-01    0.229E-01
DAV:   7    -0.726966532835E+02    0.14135E-03   -0.37122E-04  2190   0.485E-01
   1 F= -.72696653E+02 E0= -.72696653E+02  d E =-.437202-100  mag=     4.0000
```

These are its levels at every point that was run.

```
 spin component 1
 k-point     1 :       0.0000    0.0000    0.0000
  band No.  band energies     occupation
     89       2.6868      1.00000
     90       2.7534      1.00000
     91       5.4199      0.00000
     92       5.4831      0.00000
 k-point     2 :       0.2500    0.0000    0.0000
  band No.  band energies     occupation
     89       2.3076      1.00000
     90       2.4476      1.00000
     91       5.1805      0.00000
     92       5.2218      0.00000
 k-point     3 :       0.5000    0.0000    0.0000
  band No.  band energies     occupation
     89       2.0980      1.00000
     90       2.1517      1.00000
     91       5.0922      0.00000
     92       5.1250      0.00000
 k-point     4 :       0.0000    0.5000    0.0000
  band No.  band energies     occupation
     89       2.5397      1.00000
     90       2.6153      1.00000
     91       5.1243      0.00000
     92       5.1540      0.00000
 k-point     5 :       0.2500    0.5000    0.0000
  band No.  band energies     occupation
     89       2.2465      1.00000
     90       2.2698      1.00000
     91       5.1654      0.00000
     92       5.1917      0.00000
 k-point     6 :       0.5000    0.5000    0.0000
  band No.  band energies     occupation
     89       2.3614      1.00000
     90       2.3752      1.00000
     91       5.4116      0.00000
     92       5.4255      0.00000
 k-point     7 :       0.3333    0.0000    0.0000
  band No.  band energies     occupation
     89       2.1211      1.00000
     90       2.3047      1.00000
     91       5.1965      0.00000
     92       5.2574      0.00000
 spin component 2
 k-point     1 :       0.0000    0.0000    0.0000
  band No.  band energies     occupation
     85       2.6238      1.00000
     86       2.7444      1.00000
     87       5.1279      0.00000
     88       5.5391      0.00000
 k-point     2 :       0.2500    0.0000    0.0000
  band No.  band energies     occupation
     85       2.2285      1.00000
     86       2.4425      1.00000
     87       5.6810      0.00000
     88       5.7886      0.00000
 k-point     3 :       0.5000    0.0000    0.0000
  band No.  band energies     occupation
     85       2.1663      1.00000
     86       2.1943      1.00000
     87       5.8355      0.00000
     88       5.8537      0.00000
 k-point     4 :       0.0000    0.5000    0.0000
  band No.  band energies     occupation
     85       2.4903      1.00000
     86       2.6016      1.00000
     87       5.2432      0.00000
     88       5.4554      0.00000
 k-point     5 :       0.2500    0.5000    0.0000
  band No.  band energies     occupation
     85       2.2340      1.00000
     86       2.2568      1.00000
     87       5.7051      0.00000
     88       5.9295      0.00000
 k-point     6 :       0.5000    0.5000    0.0000
  band No.  band energies     occupation
     85       2.2765      1.00000
     86       2.3024      1.00000
     87       5.4066      0.00000
     88       5.8503      0.00000
 k-point     7 :       0.3333    0.0000    0.0000
  band No.  band energies     occupation
     85       2.1714      1.00000
     86       2.3806      1.00000
     87       5.7661      0.00000
     88       5.8217      0.00000
```

The valence top lies at Γ in spin 1 and the conduction bottom at (0.5, 0, 0) in spin 1, so the gap is 5.0922 − 2.7534 = 2.339 eV. Among these points the least direct gap is 2.384 eV, at Γ. At the same settings the hybrid thus changes the gap by +0.604 eV. Those settings, with no rVV10, a lower cutoff and fewer points, take the gap from r²SCAN+rVV10+U's 1.721 to 1.735 eV, which no error bar here covers. Against the gap of the spectrum's own bands, HSE06's lies 2.3388 − 1.7209 = 0.6179 eV higher. Moving all their empty levels up by that puts their least direct gap at 1.844 + 0.618 = 2.46 eV.

These are the gaps within each spin, from the levels of those two runs.

| Spin | r²SCAN+U (eV) | HSE06 (eV) | Change |
| --- | --- | --- | --- |
| 1 | 1.746 | 2.339 | +0.593 |
| 2 | 1.740 | 2.384 | +0.644 |

For an error bar both were run again on a 3×2×1 mesh. First r²SCAN+U, then HSE06:

```
 spin component 1
 k-point     1 :       0.0000    0.0000    0.0000
  band No.  band energies     occupation
     89       3.0559      1.00000
     90       3.1470      1.00000
     91       5.1795      0.00000
     92       5.2290      0.00000
 spin component 1
 k-point     3 :       0.0000    0.5000    0.0000
  band No.  band energies     occupation
     89       2.9277      1.00000
     90       3.0213      1.00000
     91       4.9412      0.00000
     92       4.9695      0.00000
```

```
 spin component 1
 k-point     1 :       0.0000    0.0000    0.0000
  band No.  band energies     occupation
     89       2.6746      1.00000
     90       2.7475      1.00000
     91       5.4444      0.00000
     92       5.4701      0.00000
 spin component 1
 k-point     3 :       0.0000    0.5000    0.0000
  band No.  band energies     occupation
     89       2.5573      1.00000
     90       2.6095      1.00000
     91       5.1503      0.00000
     92       5.1796      0.00000
```

Here the gaps are 4.9412 − 3.1470 = 1.794 eV and 5.1503 − 2.7475 = 2.403 eV, so the hybrid's change is +0.609 eV. HSE06's gaps on the two meshes differ by |2.3388 − 2.4028| = 0.0640 eV.

Heavy atoms' orbitals make up part of the band edges, so r²SCAN+U was also run with spinors and spin–orbit coupling, self-consistently on a 3×2×1 mesh with the points where the band edges lay without a U added, and with the spins along z. These are the edges without the coupling, and then with it, where each level holds one electron.

```
 spin component 1
 k-point     1 :       0.0000    0.0000    0.0000
  band No.  band energies     occupation
     89       3.0560      1.00000
     90       3.1469      1.00000
     91       5.1796      0.00000
     92       5.2291      0.00000
 spin component 1
 k-point     3 :       0.0000    0.5000    0.0000
  band No.  band energies     occupation
     89       2.9278      1.00000
     90       3.0213      1.00000
     91       4.9413      0.00000
     92       4.9697      0.00000
```

```
 k-point     1 :       0.0000    0.0000    0.0000
  band No.  band energies     occupation
    173       3.1908      1.00000
    174       3.3374      1.00000
    175       3.4142      1.00000
    176       3.4219      1.00000
    177       5.0520      0.00000
    178       5.1834      0.00000
    179       5.1911      0.00000
    180       5.2559      0.00000
 k-point     4 :       0.0000    0.5000    0.0000
  band No.  band energies     occupation
    173       3.0262      1.00000
    174       3.0448      1.00000
    175       3.0750      1.00000
    176       3.0867      1.00000
    177       4.9593      0.00000
    178       4.9882      0.00000
    179       5.2545      0.00000
    180       5.2714      0.00000
```

The gap goes from 4.9413 − 3.1469 = 1.794 eV to 4.9593 − 3.4219 = 1.537 eV, a change of -0.257 eV. Added to HSE06's gap, that gives 2.08 eV. The spectrum below leaves the coupling out.

#### Which transitions are allowed

A transition's oscillator strength along an axis is f = ΔE |r|² / (ħ²/2m), with r the dipole between its two states, read from VASP's file WAVEDER. It is added up over degenerate levels, for one spin. ħ²/2m is 3.810 eV Å². Here and below, physical constants are CODATA's. V1 is the highest filled band and C1 the lowest empty one. Here a transition counts as allowed if f reaches 0.05 along some axis, as forbidden if it stays under 0.001, and as weak in between. These are the lowest at the points of the further run, among those from at most the 11 highest filled bands to at most the 7 lowest empty ones, with r²SCAN+rVV10+U's own energies.

At (0, 0, 0.5):

| ΔE (eV) | Spin | From | To | r² along x, y, z (Å²) | f along x | f along y | f along z | Kind |
| --- | --- | --- | --- | --- | --- | --- | --- | --- |
| 1.844 | 2 | V1 (I p 94%) | C1 (Fe d 95%) | 0.0002, 0.0000, 0.0001 | 0.0001 | 0.0000 | 0.0001 | forbidden |
| 1.948 | 2 | V2 (I p 97%) | C1 (Fe d 95%) | 0.0005, 0.0001, 0.0000 | 0.0003 | 0.0000 | 0.0000 | forbidden |
| 2.003 | 1 | V1 (I p 92%) | C1 (Ni d 86% and I p 11%) | 0.0040, 0.0000, 0.0000 | 0.0021 | 0.0000 | 0.0000 | weak |
| 2.021 | 2 | V3 (I p 90%) | C1 (Fe d 95%) | 0.0002, 0.0051, 0.0004 | 0.0001 | 0.0027 | 0.0002 | weak |
| 2.086 | 1 | V1 (I p 92%) | C2 (Ni d 78% and I p 21%) | 0.0000, 0.0001, 0.0000 | 0.0000 | 0.0001 | 0.0000 | forbidden |
| 2.091 | 1 | V2 (I p 88% and Fe d 10%) | C1 (Ni d 86% and I p 11%) | 0.0007, 0.0000, 0.0000 | 0.0004 | 0.0000 | 0.0000 | forbidden |
| 2.094 | 2 | V1 (I p 94%) | C2 (Fe d 95%) | 0.0030, 0.0057, 0.0018 | 0.0016 | 0.0031 | 0.0010 | weak |
| 2.137 | 1 | V1 (I p 92%) | C3 (Ni d 77% and I p 23%) | 0.0212, 0.0000, 0.0000 | 0.0119 | 0.0000 | 0.0000 | weak |
| 2.137 | 1 | V3 (I p 81% and Fe d 17%) | C1 (Ni d 86% and I p 11%) | 0.0000, 0.0009, 0.0008 | 0.0000 | 0.0005 | 0.0004 | forbidden |
| 2.145 | 1 | V4 (I p 87% and Fe d 11%) | C1 (Ni d 86% and I p 11%) | 0.0002, 0.0000, 0.0000 | 0.0001 | 0.0000 | 0.0000 | forbidden |
| 2.153 | 1 | V1 (I p 92%) | C4 (Ni d 76% and I p 23%) | 0.0000, 0.0218, 0.0186 | 0.0000 | 0.0123 | 0.0105 | weak |
| 2.160 | 2 | V4 (Fe d 85% and I p 14%) | C1 (Fe d 95%) | 0.0005, 0.0003, 0.0000 | 0.0003 | 0.0002 | 0.0000 | forbidden |

At (0.333, 0, 0):

| ΔE (eV) | Spin | From | To | r² along x, y, z (Å²) | f along x | f along y | f along z | Kind |
| --- | --- | --- | --- | --- | --- | --- | --- | --- |
| 2.288 | 1 | V1 (I p 86%) | C1 (Ni d 84% and I p 13%) | 0.0019, 0.1645, 0.1446 | 0.0012 | 0.0988 | 0.0869 | allowed |
| 2.340 | 1 | V1 (I p 86%) | C2 (Ni d 86% and I p 12%) | 0.0002, 0.0119, 0.0176 | 0.0001 | 0.0073 | 0.0108 | weak |
| 2.344 | 1 | V1 (I p 86%) | C3 (Ni d 86% and I p 12%) | 0.0001, 0.0000, 0.0015 | 0.0000 | 0.0000 | 0.0009 | forbidden |
| 2.421 | 1 | V1 (I p 86%) | C4 (Ni d 83% and I p 14%) | 0.0044, 0.0056, 0.0059 | 0.0028 | 0.0036 | 0.0038 | weak |
| 2.426 | 2 | V1 (Fe d 79% and I p 20%) | C1 (Fe d 94%) | 0.0114, 0.1014, 0.0001 | 0.0072 | 0.0646 | 0.0001 | allowed |
| 2.482 | 1 | V2 (I p 81% and Fe d 15%) | C1 (Ni d 84% and I p 13%) | 0.0067, 0.1448, 0.0002 | 0.0043 | 0.0943 | 0.0001 | allowed |
| 2.533 | 1 | V3 (I p 85%) | C1 (Ni d 84% and I p 13%) | 0.0236, 0.3103, 0.0020 | 0.0157 | 0.2062 | 0.0013 | allowed |
| 2.534 | 1 | V2 (I p 81% and Fe d 15%) | C2 (Ni d 86% and I p 12%) | 0.0155, 0.0129, 0.0108 | 0.0103 | 0.0086 | 0.0072 | weak |
| 2.538 | 1 | V2 (I p 81% and Fe d 15%) | C3 (Ni d 86% and I p 12%) | 0.0079, 0.0004, 0.0024 | 0.0052 | 0.0002 | 0.0016 | weak |
| 2.584 | 1 | V3 (I p 85%) | C2 (Ni d 86% and I p 12%) | 0.0000, 0.0430, 0.0012 | 0.0000 | 0.0292 | 0.0008 | weak |
| 2.584 | 2 | V1 (Fe d 79% and I p 20%) | C2 (Fe d 95%) | 0.0097, 0.0861, 0.0110 | 0.0066 | 0.0584 | 0.0075 | allowed |
| 2.588 | 2 | V2 (Fe d 94%) | C1 (Fe d 94%) | 0.0044, 0.0324, 0.0007 | 0.0030 | 0.0220 | 0.0004 | weak |

At Γ:

| ΔE (eV) | Spin | From | To | r² along x, y, z (Å²) | f along x | f along y | f along z | Kind |
| --- | --- | --- | --- | --- | --- | --- | --- | --- |
| 1.844 | 2 | V1 (I p 94%) | C1 (Fe d 95%) | 0.0000, 0.0000, 0.0001 | 0.0000 | 0.0000 | 0.0001 | forbidden |
| 1.948 | 2 | V2 (I p 97%) | C1 (Fe d 95%) | 0.0006, 0.0001, 0.0000 | 0.0003 | 0.0000 | 0.0000 | forbidden |
| 2.001 | 1 | V1 (I p 92%) | C1 (Ni d 86% and I p 11%) | 0.0017, 0.0000, 0.0000 | 0.0009 | 0.0000 | 0.0000 | forbidden |
| 2.004 | 2 | V3 (I p 91%) | C1 (Fe d 95%) | 0.0003, 0.0057, 0.0009 | 0.0002 | 0.0030 | 0.0005 | weak |
| 2.084 | 1 | V2 (I p 88% and Fe d 11%) | C1 (Ni d 86% and I p 11%) | 0.0000, 0.0000, 0.0000 | 0.0000 | 0.0000 | 0.0000 | forbidden |
| 2.087 | 1 | V1 (I p 92%) | C2 (Ni d 78% and I p 21%) | 0.0000, 0.0000, 0.0004 | 0.0000 | 0.0000 | 0.0002 | forbidden |
| 2.095 | 2 | V1 (I p 94%) | C2 (Fe d 95%) | 0.0013, 0.0044, 0.0014 | 0.0007 | 0.0024 | 0.0008 | weak |
| 2.132 | 1 | V3 (I p 82% and Fe d 15%) | C1 (Ni d 86% and I p 11%) | 0.0001, 0.0012, 0.0001 | 0.0001 | 0.0007 | 0.0000 | forbidden |
| 2.139 | 1 | V1 (I p 92%) | C3 (Ni d 76% and I p 23%) | 0.0063, 0.0000, 0.0000 | 0.0036 | 0.0000 | 0.0000 | weak |
| 2.143 | 1 | V4 (I p 88% and Fe d 11%) | C1 (Ni d 86% and I p 11%) | 0.0013, 0.0000, 0.0000 | 0.0007 | 0.0000 | 0.0000 | forbidden |
| 2.154 | 1 | V1 (I p 92%) | C4 (Ni d 76% and I p 23%) | 0.0000, 0.0065, 0.0056 | 0.0000 | 0.0037 | 0.0032 | weak |
| 2.160 | 2 | V4 (Fe d 84% and I p 15%) | C1 (Fe d 95%) | 0.0009, 0.0002, 0.0000 | 0.0005 | 0.0001 | 0.0000 | forbidden |

The lowest transition, at (0, 0, 0.5), goes from I p 94% to Fe d 95%. It is forbidden. The lowest allowed one at the points listed lies 0.444 eV higher, at (0.333, 0, 0).

#### The spectrum

These are rows of VASP's imaginary part, every 0.1 eV and then every 0.5, on the 6×3×2 mesh, from just under the gap, before any shift.

```
  frequency dependent IMAGINARY DIELECTRIC FUNCTION (independent particle, no local field effects) density-density
     E(ev)      X         Y         Z        XY        YZ        ZX
    1.600000    0.000000    0.000000    0.000000    0.000000    0.000000    0.000000
    1.700000    0.000000    0.000000    0.000000    0.000000    0.000000    0.000000
    1.800000    0.000000    0.000000    0.000000    0.000000    0.000000    0.000000
    1.900000    0.015506    0.008329    0.001173   -0.004533   -0.001136    0.000412
    2.000000    0.099153    0.038962    0.012433   -0.017577   -0.010543    0.004609
    2.100000    0.317787    0.096052    0.048186   -0.018148   -0.036084   -0.004122
    2.200000    0.695158    0.539359    0.194827    0.002202   -0.129484   -0.006558
    2.300000    0.826291    1.344253    0.300605   -0.042491   -0.003738    0.012460
    2.400000    0.887352    1.464556    0.487722   -0.003836   -0.049574    0.013689
    2.500000    1.206792    1.128880    0.702696    0.158034    0.026024    0.046394
    2.600000    2.225539    1.022475    0.728272    0.099047    0.050187    0.068424
    2.700000    1.936872    1.680179    1.094516   -0.015072    0.048850   -0.026812
    2.800000    1.844257    2.177973    1.336172   -0.070703    0.031638   -0.061968
    2.900000    1.925110    2.054686    1.533982    0.012868    0.071750    0.149649
    3.000000    1.781509    1.952146    1.501871    0.069838   -0.094274    0.137003
    3.100000    1.858272    1.833243    1.446336    0.124382   -0.099410    0.015611
    3.200000    1.860299    1.566664    1.181712    0.083997    0.002570   -0.039860
    3.300000    1.679209    1.773654    1.110788    0.051037    0.079313    0.036823
    3.400000    1.673447    1.430615    1.010973    0.009375    0.131206    0.017116
    3.500000    1.694259    1.476032    1.033017   -0.033395    0.236450    0.057235
    3.600000    2.212940    1.985042    1.008273   -0.068521   -0.015370    0.065832
    3.700000    2.398247    2.017379    1.118859   -0.057021   -0.070438    0.026356
    3.800000    2.627534    2.257326    1.212810   -0.010892   -0.091191    0.079248
    3.900000    3.089583    2.866328    1.366576    0.016699    0.087246    0.131294
    4.000000    2.798177    2.345657    1.479130    0.013961   -0.043172    0.072583
    4.100000    2.949454    3.071730    2.464621    0.019476    0.129919   -0.054778
    4.200000    2.791036    2.887610    2.083534   -0.000998   -0.009505    0.106031
    4.300000    2.852337    3.434028    2.158340   -0.052866    0.053612    0.046009
    4.400000    2.683820    3.571981    2.304367   -0.079535   -0.159704    0.070246
    4.500000    2.642251    3.837361    2.602421    0.009975    0.071087    0.036930
    4.600000    2.855342    3.394972    2.795190   -0.035160    0.183496   -0.025966
    4.700000    3.208995    3.332571    3.171908    0.001658    0.351767   -0.135712
    4.800000    3.537637    3.552421    3.594701    0.035956    0.189136   -0.020536
    4.900000    3.880232    3.032136    3.582958    0.041511    0.182564   -0.002534
    5.000000    4.054478    3.029464    3.897712    0.032606    0.204783    0.040500
    5.100000    4.638715    3.538937    4.313560   -0.075291    0.260660   -0.064937
    5.200000    4.827684    4.408925    4.730986   -0.106873    0.135585   -0.013759
    5.300000    5.467925    5.128372    5.294368   -0.173643    0.039456   -0.011337
    5.400000    5.912009    5.621713    5.312401   -0.216033    0.316357   -0.004857
    5.500000    6.422578    6.098114    5.603015   -0.239806    0.442444    0.020135
    5.600000    7.237150    7.335621    5.733240   -0.244813    0.371911    0.006767
    5.700000    7.485100    7.031259    6.081141   -0.059688    0.582104    0.079662
    5.800000    7.660765    6.782560    5.731478    0.042887    0.500656    0.160815
    5.900000    6.945525    7.400210    5.618798   -0.068787    0.534521   -0.004801
    6.000000    7.475892    8.419874    5.429128   -0.068584    0.468651    0.057851
    6.100000    6.643389    7.405924    4.918145    0.044504    0.328107    0.019672
    6.200000    7.164386    8.281496    5.483684    0.050340    0.491125    0.121652
    6.300000    7.210611    7.920596    6.546704    0.003180    0.794778    0.055165
    6.400000    7.611901    7.870053    6.307972    0.042570    0.356227   -0.023776
    6.500000    7.822518    8.228003    6.671824   -0.003537    0.560824   -0.100145
    6.600000    7.755684    8.345266    6.895483    0.121341    0.534598   -0.135473
    6.700000    7.677144    8.397949    7.584721    0.088426    0.611241   -0.139864
    6.800000    7.562830    8.390466    7.887338    0.151907    0.602489    0.077435
    6.900000    6.883804    7.795629    7.706709    0.052743    0.426440   -0.009324
    7.000000    6.562135    7.819711    8.188833    0.058594    0.233720    0.037188
    7.100000    6.606403    7.514851    8.212085    0.019558    0.216163    0.043355
    7.200000    6.726364    8.052147    8.221629    0.080268    0.083651    0.062908
    7.300000    7.260972    8.693259    8.369508   -0.009014    0.243607   -0.039742
    7.400000    6.882337    7.841977    8.040832    0.082614    0.263806   -0.035793
    7.500000    6.810538    7.490556    7.312060    0.099311    0.190091   -0.074715
    7.600000    6.971601    7.127842    7.096106   -0.026301    0.207916   -0.043506
    7.700000    7.064812    7.211823    7.290612    0.045716    0.260631   -0.046796
    7.800000    7.246373    7.066611    7.063177    0.020889   -0.040995   -0.036846
    7.900000    6.835485    6.115999    6.733702    0.003322    0.107823   -0.061525
    8.000000    6.817056    6.295276    6.917604    0.032261   -0.123418    0.033429
    8.100000    7.246326    5.992599    6.916703    0.017057   -0.157589    0.032453
    8.200000    6.638300    5.917862    6.386939   -0.020077   -0.036847   -0.032693
    8.300000    6.588464    5.955704    6.499196    0.009249   -0.088624    0.012735
    8.400000    6.308858    5.786433    6.187181    0.016785   -0.160394   -0.042224
    8.500000    5.814034    5.814494    5.796976   -0.018226   -0.423413    0.003261
    8.600000    5.609370    5.589458    5.635802   -0.028759   -0.502183    0.003923
    8.700000    5.539137    5.408788    5.448280   -0.022516   -0.375854   -0.009406
    8.800000    5.428401    5.331736    5.382793   -0.020282   -0.232701    0.009573
    8.900000    5.324173    5.133372    5.214753    0.021836   -0.170492    0.022955
    9.000000    5.346703    4.968170    5.000468    0.041848   -0.191347   -0.005380
    9.100000    4.994304    4.772022    5.074165    0.031823   -0.264647    0.019486
    9.200000    4.965639    4.738607    5.226083    0.017957   -0.306010    0.028776
    9.300000    4.605040    4.535721    5.045443    0.007040   -0.287806   -0.016390
    9.400000    4.490335    4.312967    5.204661   -0.004758   -0.401235    0.001220
    9.500000    4.544478    3.966039    4.973659   -0.004366   -0.270458    0.001697
    9.600000    4.482552    3.727242    4.832875    0.013461   -0.206644   -0.014398
    9.700000    3.984225    3.677318    4.556856   -0.044884   -0.181443   -0.014506
    9.800000    3.863926    3.582479    4.233553   -0.014210   -0.123758   -0.038395
    9.900000    3.805537    3.461120    3.934402   -0.022450   -0.113172   -0.011486
   10.000000    3.443572    3.050198    3.685951    0.004157    0.006512    0.011672
   10.100000    3.127380    2.901856    3.474211    0.010114    0.040561    0.010236
   10.200000    3.070723    2.808690    3.240264    0.000899    0.021621    0.038316
   10.300000    3.074073    2.746968    2.954284   -0.049650   -0.051710    0.012844
   10.400000    3.034800    2.707514    2.829826   -0.035178   -0.085849    0.023135
   10.500000    2.687992    2.646181    2.846722   -0.003643   -0.144288   -0.012194
   10.600000    2.524963    2.392609    2.759835   -0.023560   -0.128896   -0.000749
   10.700000    2.451257    2.264087    2.588080    0.020966   -0.178770   -0.016837
   10.800000    2.374817    2.201361    2.599019    0.011858   -0.145850   -0.021043
   10.900000    2.336217    2.218218    2.529654    0.010376   -0.138346    0.003250
   11.000000    2.276923    2.162311    2.458047    0.040638   -0.151773   -0.042052
   11.100000    2.340505    2.205051    2.310546    0.032604   -0.139892   -0.007414
   11.200000    2.195371    2.153046    2.281691   -0.016255   -0.198112   -0.020361
   11.300000    2.185237    2.050149    2.172172    0.006608   -0.083522    0.007136
   11.400000    2.079354    2.008018    2.008714    0.015435   -0.051732    0.005767
   11.500000    1.967838    1.926217    1.876799    0.008364   -0.017069   -0.008792
   11.600000    1.809436    1.814820    1.844970    0.011606    0.013712    0.000228
   11.700000    1.829042    1.800166    1.861560   -0.008927    0.011384   -0.018097
   11.800000    1.702111    1.715508    1.824390    0.003194   -0.002319    0.007088
   12.000000    1.569871    1.562646    1.629458    0.006255   -0.026211    0.005519
   12.500000    1.352448    1.482952    1.462772    0.004567    0.011789   -0.003876
   13.000000    1.090184    1.162251    1.189610    0.008618   -0.007235   -0.002795
   13.500000    0.965022    0.979401    1.032825    0.005153   -0.001283   -0.001956
   14.000000    0.931938    0.900749    0.891652    0.001217   -0.005451    0.000956
   14.500000    0.851198    0.828810    0.825133   -0.001996    0.000217   -0.002187
   15.000000    0.738582    0.718130    0.730943    0.005997   -0.002554   -0.000368
   15.500000    0.622097    0.617176    0.654584   -0.001115   -0.020116   -0.001311
   16.000000    0.546908    0.540698    0.598340    0.000030    0.004398    0.000760
   16.500000    0.487859    0.494321    0.542210   -0.000144   -0.012562   -0.000085
   17.000000    0.450872    0.469433    0.449514    0.000461   -0.003931   -0.001397
   17.500000    0.402389    0.404701    0.421837    0.000567   -0.012237    0.000124
   18.000000    0.376583    0.394124    0.395968    0.002877   -0.005392   -0.000791
   18.500000    0.369110    0.346740    0.379332   -0.000364   -0.006182    0.000786
   19.000000    0.356624    0.334426    0.331585    0.000300   -0.006751   -0.000737
   19.500000    0.302622    0.308103    0.308999   -0.001355   -0.010123   -0.001633
   20.000000    0.277925    0.285552    0.284187   -0.000198   -0.009349   -0.000303
   20.500000    0.255981    0.241130    0.262233   -0.001196    0.003287    0.001521
   21.000000    0.228495    0.227444    0.239276   -0.000086   -0.000217   -0.000275
   21.500000    0.204483    0.212935    0.218754   -0.000516   -0.008686   -0.000133
   22.000000    0.182381    0.194994    0.197656   -0.000091   -0.007498   -0.000377
   22.500000    0.177917    0.182485    0.185517   -0.000530   -0.005987    0.000439
   23.000000    0.168142    0.174929    0.177447   -0.000849   -0.001894   -0.000206
   23.500000    0.158203    0.163096    0.167609    0.000947    0.001626    0.000389
   24.000000    0.157557    0.152778    0.158630    0.000043   -0.003694   -0.000225
```

Every transition under 30 eV was moved up by the 0.618 eV that brings the gap to HSE06's, with its dipole kept, and ε₁ was found again. That takes the mean static permittivity from 5.33 to 4.93, with principal values from 4.66 to 5.07.

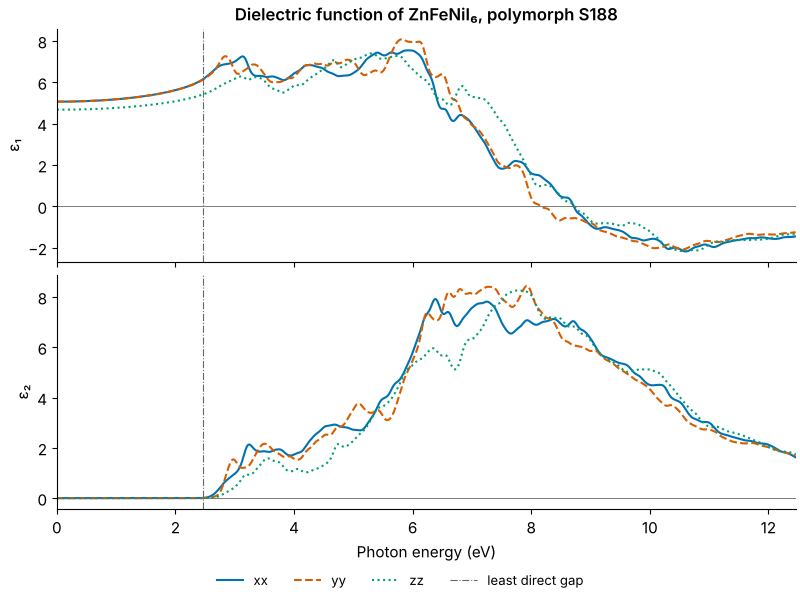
The real (top) and imaginary (bottom) diagonal parts of the dielectric tensor from independent transitions in r²SCAN+rVV10+U, moved up by 0.62 eV to HSE06's gap, smoothed by 0.05 eV.

The table gives the tensor that results, in the axes above, each value as a mean over 0.02 eV. The complex index is n + ik = √ε, the absorption coefficient is α = 4πk/λ, and the reflectance face on is |(√ε − 1)/(√ε + 1)|². In the table n, k and α are those of the mean of the tensor's diagonal, and R is the mean over its three principal polarisations.

| Energy (eV) | ε₁ xx | ε₁ yy | ε₁ zz | ε₁ xy | ε₁ xz | ε₁ yz | ε₂ xx | ε₂ yy | ε₂ zz | ε₂ xy | ε₂ xz | ε₂ yz | n | k | α (1/µm) | R (%) |
| --- | --- | --- | --- | --- | --- | --- | --- | --- | --- | --- | --- | --- | --- | --- | --- | --- |
| 0.0 | 5.06 | 5.06 | 4.67 | 0.00 | 0.01 | 0.07 | 0.00 | 0.00 | 0.00 | 0.00 | 0.00 | 0.00 | 2.220 | 0.000 | 0.00 | 14.4 |
| 0.5 | 5.09 | 5.09 | 4.69 | 0.00 | 0.01 | 0.07 | 0.00 | 0.00 | 0.00 | 0.00 | 0.00 | 0.00 | 2.226 | 0.000 | 0.00 | 14.4 |
| 1.0 | 5.17 | 5.17 | 4.76 | 0.00 | 0.01 | 0.07 | 0.00 | 0.00 | 0.00 | 0.00 | 0.00 | 0.00 | 2.244 | 0.000 | 0.00 | 14.7 |
| 1.5 | 5.34 | 5.34 | 4.88 | 0.00 | 0.01 | 0.08 | 0.00 | 0.00 | 0.00 | 0.00 | 0.00 | 0.00 | 2.277 | 0.000 | 0.00 | 15.2 |
| 1.6 | 5.38 | 5.38 | 4.91 | 0.00 | 0.01 | 0.08 | 0.00 | 0.00 | 0.00 | 0.00 | 0.00 | 0.00 | 2.286 | 0.000 | 0.00 | 15.3 |
| 1.7 | 5.43 | 5.43 | 4.95 | 0.00 | 0.01 | 0.08 | 0.00 | 0.00 | 0.00 | 0.00 | 0.00 | 0.00 | 2.295 | 0.000 | 0.00 | 15.4 |
| 1.8 | 5.48 | 5.48 | 4.99 | 0.00 | 0.01 | 0.08 | 0.00 | 0.00 | 0.00 | 0.00 | 0.00 | 0.00 | 2.306 | 0.000 | 0.00 | 15.6 |
| 1.9 | 5.55 | 5.54 | 5.03 | 0.00 | 0.01 | 0.08 | 0.00 | 0.00 | 0.00 | 0.00 | 0.00 | 0.00 | 2.318 | 0.000 | 0.00 | 15.8 |
| 2.0 | 5.62 | 5.61 | 5.08 | 0.00 | 0.01 | 0.08 | 0.00 | 0.00 | 0.00 | 0.00 | 0.00 | 0.00 | 2.332 | 0.000 | 0.00 | 16.0 |
| 2.1 | 5.70 | 5.69 | 5.13 | 0.00 | 0.01 | 0.08 | 0.00 | 0.00 | 0.00 | 0.00 | 0.00 | 0.00 | 2.347 | 0.000 | 0.00 | 16.2 |
| 2.2 | 5.79 | 5.78 | 5.20 | 0.00 | 0.01 | 0.08 | 0.00 | 0.00 | 0.00 | 0.00 | 0.00 | 0.00 | 2.364 | 0.000 | 0.00 | 16.4 |
| 2.3 | 5.90 | 5.89 | 5.27 | 0.00 | 0.02 | 0.08 | 0.00 | 0.00 | 0.00 | 0.00 | 0.00 | 0.00 | 2.384 | 0.000 | 0.00 | 16.7 |
| 2.4 | 6.03 | 6.01 | 5.35 | 0.00 | 0.02 | 0.08 | 0.00 | 0.00 | 0.00 | 0.00 | 0.00 | 0.00 | 2.407 | 0.000 | 0.00 | 17.0 |
| 2.5 | 6.21 | 6.18 | 5.44 | 0.00 | 0.02 | 0.08 | 0.01 | 0.01 | 0.00 | 0.00 | 0.00 | 0.00 | 2.438 | 0.001 | 0.03 | 17.5 |
| 2.6 | 6.46 | 6.39 | 5.56 | 0.00 | 0.02 | 0.07 | 0.08 | 0.03 | 0.01 | -0.02 | 0.00 | -0.01 | 2.477 | 0.008 | 0.22 | 18.0 |
| 2.7 | 6.73 | 6.70 | 5.73 | 0.02 | 0.01 | 0.06 | 0.26 | 0.07 | 0.03 | -0.02 | 0.00 | -0.02 | 2.527 | 0.024 | 0.65 | 18.7 |
| 2.8 | 6.91 | 7.31 | 5.91 | 0.04 | 0.03 | 0.09 | 0.56 | 0.35 | 0.15 | -0.01 | 0.00 | -0.10 | 2.591 | 0.068 | 1.94 | 19.6 |
| 2.9 | 6.92 | 7.21 | 6.03 | 0.01 | 0.03 | 0.16 | 0.76 | 1.16 | 0.27 | -0.01 | 0.01 | -0.01 | 2.596 | 0.140 | 4.13 | 19.8 |
| 3.0 | 6.94 | 6.32 | 6.19 | 0.15 | 0.04 | 0.14 | 0.95 | 1.73 | 0.41 | -0.02 | 0.00 | -0.05 | 2.554 | 0.202 | 6.14 | 19.5 |
| 3.1 | 7.15 | 6.44 | 6.30 | 0.07 | 0.03 | 0.18 | 1.17 | 1.20 | 0.68 | 0.15 | 0.04 | 0.00 | 2.582 | 0.196 | 6.16 | 19.7 |
| 3.2 | 7.08 | 6.50 | 5.92 | -0.02 | 0.07 | 0.19 | 2.51 | 1.30 | 1.17 | 0.03 | -0.16 | 0.02 | 2.570 | 0.323 | 10.47 | 20.0 |
| 3.3 | 6.30 | 6.93 | 6.25 | -0.08 | -0.01 | 0.13 | 1.95 | 1.53 | 0.94 | 0.07 | 0.00 | 0.12 | 2.565 | 0.287 | 9.60 | 19.8 |
| 3.4 | 6.29 | 6.81 | 6.21 | -0.05 | 0.06 | 0.22 | 1.81 | 1.90 | 1.24 | 0.03 | -0.04 | -0.04 | 2.558 | 0.323 | 11.13 | 19.8 |
| 3.5 | 6.25 | 6.27 | 6.08 | 0.06 | 0.18 | 0.12 | 1.90 | 2.13 | 1.50 | -0.02 | 0.07 | 0.10 | 2.516 | 0.366 | 12.97 | 19.5 |
| 3.6 | 6.26 | 5.94 | 5.68 | 0.01 | -0.02 | -0.14 | 1.78 | 2.02 | 1.54 | 0.08 | 0.14 | 0.02 | 2.468 | 0.361 | 13.17 | 18.8 |
| 3.7 | 6.16 | 6.03 | 5.66 | -0.02 | -0.11 | 0.16 | 1.92 | 1.82 | 1.46 | 0.12 | 0.05 | -0.12 | 2.465 | 0.352 | 13.19 | 18.7 |
| 3.8 | 6.02 | 5.96 | 5.37 | -0.12 | 0.00 | 0.22 | 1.97 | 1.65 | 1.38 | 0.13 | -0.05 | -0.03 | 2.429 | 0.343 | 13.21 | 18.2 |
| 3.9 | 6.21 | 6.30 | 5.68 | -0.08 | 0.05 | 0.24 | 1.68 | 1.71 | 1.09 | 0.03 | 0.02 | 0.05 | 2.481 | 0.301 | 11.89 | 18.7 |
| 4.0 | 6.44 | 6.21 | 5.90 | -0.15 | -0.02 | 0.25 | 1.64 | 1.48 | 0.98 | 0.01 | 0.01 | 0.10 | 2.501 | 0.274 | 11.10 | 18.9 |
| 4.1 | 6.46 | 6.55 | 5.72 | -0.08 | 0.08 | 0.05 | 1.75 | 1.48 | 1.09 | -0.04 | 0.04 | 0.27 | 2.515 | 0.286 | 11.90 | 19.1 |
| 4.2 | 6.89 | 6.87 | 6.04 | -0.10 | 0.02 | -0.07 | 2.13 | 1.91 | 0.98 | -0.01 | 0.06 | 0.02 | 2.589 | 0.323 | 13.74 | 20.3 |
| 4.3 | 6.85 | 6.90 | 6.28 | -0.04 | -0.01 | 0.08 | 2.37 | 1.92 | 1.15 | -0.06 | 0.04 | -0.09 | 2.607 | 0.348 | 15.16 | 20.6 |
| 4.4 | 6.70 | 6.75 | 6.44 | 0.01 | 0.03 | 0.16 | 2.55 | 2.34 | 1.15 | 0.00 | 0.05 | -0.12 | 2.603 | 0.386 | 17.23 | 20.8 |
| 4.5 | 6.73 | 7.03 | 6.65 | -0.05 | 0.05 | 0.20 | 2.94 | 2.65 | 1.31 | 0.03 | 0.09 | 0.07 | 2.644 | 0.435 | 19.85 | 21.6 |
| 4.6 | 6.42 | 6.70 | 6.87 | -0.02 | -0.02 | 0.13 | 2.90 | 2.42 | 1.46 | 0.00 | 0.08 | -0.03 | 2.617 | 0.432 | 20.12 | 21.2 |
| 4.7 | 6.35 | 7.09 | 7.28 | -0.02 | -0.02 | 0.20 | 3.04 | 2.97 | 2.38 | 0.03 | -0.03 | -0.02 | 2.680 | 0.522 | 24.85 | 22.4 |
| 4.8 | 6.33 | 6.97 | 6.69 | -0.03 | 0.00 | 0.20 | 2.80 | 2.82 | 2.07 | -0.01 | 0.08 | -0.04 | 2.627 | 0.488 | 23.75 | 21.6 |
| 4.9 | 6.34 | 7.25 | 6.99 | -0.01 | -0.05 | 0.17 | 2.69 | 3.03 | 2.04 | -0.05 | 0.05 | 0.04 | 2.663 | 0.485 | 24.10 | 22.0 |
| 5.0 | 6.47 | 7.09 | 7.11 | -0.01 | -0.06 | 0.23 | 2.65 | 3.43 | 2.22 | -0.09 | 0.08 | -0.13 | 2.675 | 0.517 | 26.19 | 22.3 |
| 5.1 | 6.59 | 6.54 | 7.17 | -0.01 | -0.11 | 0.40 | 2.64 | 3.79 | 2.55 | 0.00 | 0.06 | 0.07 | 2.661 | 0.562 | 29.07 | 22.5 |
| 5.2 | 7.08 | 6.31 | 7.33 | -0.03 | -0.14 | 0.40 | 2.78 | 3.43 | 2.71 | -0.04 | 0.00 | 0.18 | 2.686 | 0.553 | 29.16 | 22.7 |
| 5.3 | 7.23 | 6.46 | 7.40 | -0.01 | -0.08 | 0.33 | 3.16 | 3.41 | 3.09 | 0.01 | -0.10 | 0.33 | 2.717 | 0.592 | 31.82 | 23.3 |
| 5.4 | 7.51 | 6.59 | 7.24 | 0.00 | 0.04 | 0.20 | 3.54 | 3.61 | 3.70 | 0.00 | -0.06 | 0.19 | 2.747 | 0.658 | 36.01 | 24.1 |
| 5.5 | 7.22 | 6.38 | 7.11 | -0.03 | 0.03 | 0.17 | 3.90 | 3.14 | 3.58 | 0.06 | 0.00 | 0.19 | 2.707 | 0.653 | 36.41 | 23.5 |
| 5.6 | 7.38 | 7.09 | 7.16 | -0.06 | 0.03 | 0.18 | 3.97 | 3.02 | 3.84 | 0.02 | 0.02 | 0.21 | 2.763 | 0.653 | 37.07 | 24.2 |
| 5.7 | 7.27 | 7.78 | 7.28 | -0.12 | -0.01 | 0.15 | 4.53 | 3.44 | 4.19 | -0.04 | -0.02 | 0.27 | 2.822 | 0.718 | 41.50 | 25.4 |
| 5.8 | 7.48 | 8.13 | 7.32 | -0.17 | 0.02 | 0.23 | 4.70 | 4.31 | 4.64 | -0.07 | -0.02 | 0.09 | 2.876 | 0.791 | 46.48 | 26.5 |
| 5.9 | 7.61 | 7.94 | 6.90 | -0.09 | -0.01 | 0.31 | 5.30 | 5.07 | 5.22 | -0.16 | 0.01 | 0.02 | 2.880 | 0.902 | 53.94 | 27.4 |
| 6.0 | 7.59 | 7.98 | 6.64 | -0.01 | 0.04 | 0.43 | 5.77 | 5.61 | 5.50 | -0.24 | -0.04 | 0.49 | 2.890 | 0.973 | 59.19 | 28.1 |
| 6.1 | 7.28 | 7.91 | 6.28 | 0.05 | 0.03 | 0.31 | 6.40 | 6.07 | 5.57 | -0.25 | 0.01 | 0.44 | 2.873 | 1.047 | 64.73 | 28.6 |
| 6.2 | 6.81 | 7.52 | 6.22 | 0.18 | 0.04 | 0.28 | 7.39 | 7.78 | 5.74 | -0.13 | 0.01 | 0.35 | 2.883 | 1.209 | 75.99 | 30.2 |
| 6.3 | 6.40 | 6.34 | 5.87 | 0.06 | 0.02 | 0.18 | 7.33 | 7.15 | 5.94 | -0.06 | 0.07 | 0.58 | 2.776 | 1.226 | 78.30 | 29.5 |
| 6.4 | 5.00 | 6.10 | 5.14 | 0.13 | -0.02 | 0.15 | 8.15 | 7.05 | 6.05 | -0.07 | 0.14 | 0.48 | 2.676 | 1.323 | 85.82 | 29.8 |
| 6.5 | 4.64 | 6.43 | 5.24 | -0.01 | -0.11 | 0.27 | 6.99 | 7.26 | 5.57 | -0.04 | 0.01 | 0.48 | 2.645 | 1.249 | 82.26 | 28.7 |
| 6.6 | 4.43 | 5.57 | 4.70 | 0.07 | -0.05 | -0.25 | 7.67 | 8.58 | 5.63 | -0.07 | 0.05 | 0.65 | 2.616 | 1.394 | 93.25 | 30.2 |
| 6.7 | 3.96 | 5.00 | 5.09 | 0.17 | -0.02 | 0.02 | 6.86 | 7.69 | 5.09 | -0.07 | 0.02 | 0.40 | 2.524 | 1.297 | 88.09 | 28.4 |
| 6.8 | 4.60 | 4.48 | 5.92 | 0.19 | 0.01 | 0.21 | 6.89 | 8.25 | 5.25 | -0.02 | 0.08 | 0.42 | 2.592 | 1.312 | 90.40 | 29.2 |
| 6.9 | 4.27 | 4.26 | 5.65 | 0.09 | -0.09 | -0.27 | 7.16 | 7.90 | 6.30 | 0.02 | 0.05 | 0.91 | 2.576 | 1.381 | 96.61 | 30.0 |
| 7.0 | 3.96 | 3.64 | 5.30 | 0.08 | -0.13 | -0.22 | 7.61 | 8.08 | 6.26 | 0.05 | 0.01 | 0.33 | 2.529 | 1.447 | 102.64 | 30.6 |
| 7.1 | 3.55 | 3.70 | 5.27 | 0.04 | -0.11 | -0.04 | 7.84 | 8.23 | 6.56 | 0.01 | -0.09 | 0.49 | 2.530 | 1.491 | 107.32 | 31.2 |
| 7.2 | 3.23 | 3.40 | 5.21 | 0.20 | -0.02 | -0.21 | 7.69 | 8.32 | 6.83 | 0.06 | -0.13 | 0.56 | 2.502 | 1.521 | 111.01 | 31.6 |
| 7.3 | 2.51 | 2.86 | 4.93 | 0.07 | 0.03 | -0.17 | 7.68 | 8.39 | 7.43 | 0.10 | -0.12 | 0.61 | 2.448 | 1.600 | 118.36 | 32.5 |
| 7.4 | 2.04 | 2.39 | 4.62 | -0.01 | 0.09 | -0.33 | 7.65 | 8.46 | 7.80 | 0.15 | 0.03 | 0.59 | 2.402 | 1.660 | 124.48 | 33.2 |
| 7.5 | 1.79 | 2.06 | 4.18 | -0.03 | 0.02 | -0.51 | 6.97 | 7.84 | 7.72 | 0.07 | 0.00 | 0.44 | 2.308 | 1.627 | 123.66 | 32.4 |
| 7.6 | 1.88 | 1.88 | 3.57 | -0.02 | 0.01 | -0.55 | 6.62 | 7.81 | 8.10 | 0.04 | 0.02 | 0.29 | 2.274 | 1.651 | 127.20 | 32.5 |
| 7.7 | 2.26 | 2.01 | 3.16 | -0.02 | -0.03 | -0.37 | 6.54 | 7.50 | 8.19 | 0.01 | 0.05 | 0.17 | 2.269 | 1.634 | 127.49 | 32.0 |
| 7.8 | 2.10 | 1.99 | 2.67 | 0.02 | -0.09 | -0.56 | 6.76 | 7.89 | 8.04 | 0.03 | 0.07 | 0.18 | 2.252 | 1.679 | 132.75 | 32.8 |
| 7.9 | 2.09 | 1.49 | 2.14 | 0.00 | -0.12 | -0.29 | 7.18 | 8.55 | 8.25 | -0.06 | -0.01 | 0.21 | 2.250 | 1.776 | 142.24 | 34.4 |
| 8.0 | 1.57 | 0.18 | 1.49 | 0.03 | -0.06 | -0.46 | 7.01 | 8.44 | 8.21 | 0.14 | -0.02 | 0.32 | 2.126 | 1.855 | 150.38 | 35.6 |
| 8.1 | 1.50 | 0.17 | 0.87 | -0.01 | -0.04 | -0.32 | 6.85 | 7.59 | 7.50 | 0.09 | -0.11 | 0.14 | 2.026 | 1.805 | 148.18 | 34.8 |
| 8.2 | 1.28 | -0.19 | 0.94 | -0.07 | 0.02 | -0.39 | 7.03 | 7.27 | 7.16 | 0.01 | -0.06 | 0.13 | 1.982 | 1.804 | 149.95 | 34.9 |
| 8.3 | 1.17 | -0.03 | 1.20 | 0.07 | 0.02 | -0.48 | 7.01 | 7.13 | 7.15 | -0.01 | -0.11 | 0.27 | 1.990 | 1.783 | 150.03 | 34.4 |
| 8.4 | 0.86 | -0.48 | 0.78 | 0.00 | 0.03 | -0.49 | 7.10 | 6.79 | 6.95 | 0.06 | -0.05 | 0.00 | 1.916 | 1.813 | 154.32 | 35.2 |
| 8.5 | 0.48 | -0.78 | 0.10 | -0.03 | 0.02 | -0.52 | 6.93 | 6.32 | 7.03 | -0.02 | -0.02 | 0.17 | 1.830 | 1.848 | 159.17 | 36.1 |
| 8.6 | 0.44 | -0.52 | 0.24 | 0.00 | 0.05 | -0.61 | 6.75 | 6.33 | 7.02 | 0.03 | 0.03 | -0.10 | 1.837 | 1.823 | 158.92 | 35.6 |
| 8.7 | 0.17 | -0.55 | 0.26 | -0.06 | -0.03 | -0.49 | 7.13 | 6.05 | 6.90 | 0.03 | 0.06 | -0.17 | 1.824 | 1.835 | 161.77 | 35.9 |
| 8.8 | -0.38 | -0.65 | -0.41 | -0.02 | -0.02 | -0.37 | 6.61 | 5.96 | 6.46 | -0.02 | -0.02 | -0.08 | 1.715 | 1.849 | 164.96 | 36.5 |
| 8.9 | -0.64 | -0.76 | -0.35 | 0.02 | -0.01 | -0.44 | 6.67 | 5.99 | 6.49 | -0.02 | 0.01 | -0.08 | 1.707 | 1.870 | 168.65 | 37.0 |
| 9.0 | -0.91 | -0.80 | -0.77 | -0.02 | 0.00 | -0.47 | 6.36 | 5.78 | 6.28 | 0.01 | -0.04 | -0.18 | 1.638 | 1.874 | 170.91 | 37.5 |
| 9.1 | -1.15 | -1.06 | -0.89 | -0.02 | 0.03 | -0.52 | 5.95 | 5.97 | 5.93 | -0.03 | 0.00 | -0.41 | 1.582 | 1.880 | 173.43 | 38.2 |
| 9.2 | -1.03 | -1.20 | -0.79 | -0.02 | 0.03 | -0.31 | 5.62 | 5.61 | 5.60 | -0.03 | -0.01 | -0.48 | 1.532 | 1.831 | 170.71 | 37.4 |
| 9.3 | -1.04 | -1.27 | -0.84 | 0.02 | -0.01 | -0.09 | 5.60 | 5.48 | 5.50 | -0.04 | 0.00 | -0.42 | 1.512 | 1.827 | 172.24 | 37.4 |
| 9.4 | -1.11 | -1.39 | -0.82 | 0.04 | 0.01 | -0.08 | 5.44 | 5.33 | 5.34 | -0.02 | 0.02 | -0.23 | 1.480 | 1.815 | 172.93 | 37.3 |
| 9.5 | -1.15 | -1.40 | -0.92 | 0.06 | 0.02 | -0.10 | 5.35 | 5.10 | 5.21 | 0.01 | 0.01 | -0.19 | 1.447 | 1.804 | 173.65 | 37.4 |
| 9.6 | -1.29 | -1.56 | -0.81 | 0.02 | -0.01 | -0.19 | 5.30 | 4.94 | 4.91 | 0.05 | 0.00 | -0.16 | 1.409 | 1.791 | 174.26 | 37.5 |
| 9.7 | -1.58 | -1.71 | -0.88 | -0.03 | 0.01 | -0.18 | 5.09 | 4.83 | 5.10 | 0.05 | 0.02 | -0.25 | 1.379 | 1.815 | 178.41 | 38.5 |
| 9.8 | -1.49 | -1.65 | -0.77 | -0.01 | -0.02 | -0.16 | 4.94 | 4.73 | 5.15 | 0.01 | 0.03 | -0.32 | 1.380 | 1.791 | 177.85 | 38.0 |
| 9.9 | -1.68 | -1.79 | -1.08 | -0.02 | -0.03 | -0.12 | 4.66 | 4.51 | 5.06 | 0.01 | -0.02 | -0.28 | 1.316 | 1.803 | 180.88 | 39.1 |
| 10.0 | -1.57 | -1.97 | -1.20 | -0.03 | 0.01 | -0.01 | 4.51 | 4.34 | 5.18 | 0.01 | -0.04 | -0.43 | 1.295 | 1.805 | 182.99 | 39.5 |
| 10.1 | -1.53 | -2.03 | -1.40 | -0.02 | 0.00 | 0.08 | 4.51 | 3.98 | 5.00 | -0.01 | -0.01 | -0.28 | 1.252 | 1.796 | 183.84 | 39.9 |
| 10.2 | -1.69 | -2.02 | -1.81 | -0.02 | -0.02 | 0.09 | 4.47 | 3.81 | 4.91 | 0.01 | 0.00 | -0.22 | 1.210 | 1.818 | 187.91 | 41.1 |
| 10.3 | -2.21 | -1.76 | -1.88 | -0.02 | 0.01 | 0.04 | 4.09 | 3.62 | 4.59 | -0.05 | -0.03 | -0.15 | 1.138 | 1.801 | 188.06 | 41.8 |
| 10.4 | -2.02 | -2.02 | -2.10 | 0.00 | 0.00 | 0.11 | 3.92 | 3.70 | 4.32 | -0.01 | -0.03 | -0.15 | 1.102 | 1.805 | 190.26 | 42.6 |
| 10.5 | -2.05 | -2.06 | -2.19 | 0.03 | 0.04 | 0.11 | 3.84 | 3.45 | 3.99 | -0.03 | -0.02 | -0.11 | 1.051 | 1.790 | 190.44 | 43.3 |
| 10.6 | -2.25 | -2.07 | -2.17 | 0.01 | 0.02 | 0.12 | 3.51 | 3.08 | 3.74 | 0.01 | 0.02 | -0.02 | 0.976 | 1.765 | 189.68 | 44.5 |
| 10.7 | -2.12 | -1.91 | -2.09 | 0.01 | 0.00 | 0.03 | 3.15 | 2.92 | 3.46 | 0.01 | 0.01 | 0.01 | 0.931 | 1.705 | 184.93 | 43.9 |
| 10.8 | -1.99 | -1.84 | -2.16 | -0.03 | 0.02 | -0.03 | 3.21 | 2.85 | 3.31 | 0.01 | 0.03 | 0.03 | 0.925 | 1.689 | 184.83 | 43.6 |
| 10.9 | -1.79 | -1.66 | -2.03 | -0.02 | -0.02 | -0.10 | 3.01 | 2.71 | 2.98 | -0.04 | 0.02 | -0.04 | 0.895 | 1.621 | 179.04 | 42.4 |
| 11.0 | -1.88 | -1.69 | -1.83 | 0.01 | -0.03 | -0.11 | 3.04 | 2.75 | 2.84 | -0.04 | 0.02 | -0.07 | 0.892 | 1.611 | 179.65 | 42.2 |
| 11.1 | -2.00 | -1.69 | -1.64 | 0.01 | -0.01 | -0.11 | 2.74 | 2.64 | 2.79 | 0.00 | -0.02 | -0.12 | 0.858 | 1.586 | 178.41 | 42.5 |
| 11.2 | -1.84 | -1.71 | -1.75 | 0.03 | 0.00 | -0.07 | 2.54 | 2.41 | 2.76 | -0.03 | -0.01 | -0.10 | 0.822 | 1.564 | 177.52 | 43.0 |
| 11.3 | -1.77 | -1.67 | -1.71 | 0.04 | -0.01 | -0.03 | 2.53 | 2.34 | 2.66 | 0.01 | -0.02 | -0.17 | 0.814 | 1.543 | 176.68 | 42.7 |
| 11.4 | -1.67 | -1.52 | -1.62 | 0.01 | -0.01 | 0.03 | 2.43 | 2.24 | 2.62 | 0.01 | -0.01 | -0.16 | 0.809 | 1.502 | 173.51 | 41.5 |
| 11.5 | -1.64 | -1.41 | -1.63 | 0.01 | 0.02 | 0.01 | 2.36 | 2.19 | 2.53 | 0.01 | -0.01 | -0.11 | 0.797 | 1.481 | 172.59 | 41.2 |
| 11.6 | -1.58 | -1.36 | -1.63 | 0.02 | -0.01 | -0.01 | 2.26 | 2.15 | 2.48 | 0.02 | -0.03 | -0.13 | 0.785 | 1.463 | 171.96 | 41.0 |
| 11.7 | -1.53 | -1.34 | -1.67 | 0.02 | 0.00 | 0.08 | 2.30 | 2.21 | 2.31 | 0.03 | -0.01 | -0.15 | 0.780 | 1.457 | 172.73 | 41.0 |
| 11.8 | -1.53 | -1.39 | -1.61 | -0.01 | -0.01 | 0.08 | 2.20 | 2.17 | 2.27 | -0.01 | 0.00 | -0.19 | 0.765 | 1.447 | 173.03 | 41.3 |
| 11.9 | -1.48 | -1.36 | -1.60 | 0.00 | 0.02 | 0.16 | 2.19 | 2.07 | 2.17 | 0.01 | 0.01 | -0.11 | 0.750 | 1.429 | 172.35 | 41.2 |
| 12.0 | -1.56 | -1.36 | -1.56 | -0.01 | 0.00 | 0.14 | 2.16 | 2.07 | 2.04 | 0.02 | 0.01 | -0.06 | 0.733 | 1.425 | 173.28 | 41.7 |
| 12.1 | -1.58 | -1.37 | -1.50 | 0.01 | -0.01 | 0.11 | 2.01 | 1.95 | 1.92 | 0.00 | 0.00 | -0.01 | 0.698 | 1.404 | 172.14 | 42.4 |
| 12.2 | -1.55 | -1.34 | -1.40 | 0.00 | 0.01 | 0.09 | 1.80 | 1.81 | 1.84 | 0.01 | 0.00 | 0.02 | 0.664 | 1.367 | 169.09 | 42.7 |
| 12.3 | -1.49 | -1.30 | -1.36 | -0.01 | 0.00 | 0.05 | 1.84 | 1.81 | 1.87 | 0.00 | 0.00 | 0.01 | 0.678 | 1.357 | 169.16 | 41.8 |
| 12.4 | -1.49 | -1.29 | -1.34 | 0.00 | 0.01 | 0.04 | 1.75 | 1.74 | 1.84 | 0.01 | 0.00 | -0.01 | 0.661 | 1.345 | 169.08 | 42.1 |
| 12.5 | -1.34 | -1.22 | -1.30 | -0.01 | 0.00 | 0.04 | 1.58 | 1.67 | 1.70 | -0.01 | 0.00 | 0.00 | 0.636 | 1.300 | 164.71 | 41.8 |
| 13.0 | -1.16 | -1.05 | -1.13 | 0.01 | 0.00 | 0.02 | 1.36 | 1.49 | 1.51 | 0.00 | 0.01 | 0.03 | 0.599 | 1.213 | 159.87 | 40.6 |
| 13.5 | -1.02 | -1.05 | -1.03 | 0.01 | 0.00 | -0.01 | 1.15 | 1.23 | 1.27 | 0.01 | 0.00 | 0.00 | 0.531 | 1.147 | 156.89 | 42.0 |
| 14.0 | -0.77 | -0.83 | -0.83 | 0.00 | 0.00 | 0.00 | 0.97 | 1.01 | 1.03 | 0.01 | 0.00 | 0.00 | 0.489 | 1.024 | 145.36 | 40.1 |
| 14.5 | -0.64 | -0.66 | -0.67 | 0.00 | 0.00 | 0.00 | 0.96 | 0.91 | 0.92 | 0.00 | 0.00 | 0.00 | 0.490 | 0.948 | 139.28 | 37.1 |
| 15.0 | -0.58 | -0.56 | -0.52 | 0.00 | 0.00 | 0.00 | 0.88 | 0.87 | 0.85 | 0.00 | 0.00 | 0.01 | 0.487 | 0.889 | 135.14 | 35.1 |
| 15.5 | -0.51 | -0.51 | -0.48 | 0.00 | 0.00 | -0.02 | 0.74 | 0.74 | 0.75 | 0.00 | 0.00 | 0.01 | 0.447 | 0.835 | 131.10 | 35.9 |
| 16.0 | -0.44 | -0.40 | -0.37 | 0.00 | 0.00 | -0.01 | 0.65 | 0.63 | 0.67 | 0.00 | 0.00 | -0.02 | 0.425 | 0.766 | 124.26 | 35.1 |
| 16.5 | -0.31 | -0.31 | -0.29 | 0.00 | 0.00 | 0.00 | 0.56 | 0.56 | 0.61 | 0.00 | 0.00 | 0.00 | 0.417 | 0.692 | 115.79 | 33.0 |
| 17.0 | -0.24 | -0.21 | -0.23 | 0.00 | 0.00 | -0.01 | 0.51 | 0.51 | 0.55 | 0.00 | 0.00 | -0.01 | 0.414 | 0.631 | 108.67 | 31.0 |
| 17.5 | -0.15 | -0.14 | -0.18 | 0.00 | 0.00 | 0.00 | 0.47 | 0.46 | 0.46 | 0.00 | 0.00 | -0.01 | 0.409 | 0.568 | 100.78 | 29.1 |
| 18.0 | -0.08 | -0.10 | -0.08 | 0.00 | 0.00 | -0.01 | 0.41 | 0.42 | 0.43 | 0.00 | 0.00 | -0.01 | 0.414 | 0.505 | 92.15 | 26.6 |
| 18.5 | -0.01 | -0.02 | -0.01 | 0.00 | 0.00 | 0.00 | 0.37 | 0.39 | 0.39 | 0.00 | 0.00 | -0.01 | 0.432 | 0.446 | 83.67 | 23.2 |
| 19.0 | 0.05 | 0.02 | 0.03 | 0.00 | 0.00 | -0.01 | 0.37 | 0.36 | 0.39 | 0.00 | 0.00 | 0.00 | 0.452 | 0.414 | 79.63 | 20.7 |
| 19.5 | 0.08 | 0.08 | 0.06 | 0.00 | 0.00 | 0.00 | 0.37 | 0.34 | 0.35 | 0.00 | 0.00 | -0.01 | 0.468 | 0.378 | 74.77 | 18.6 |
| 20.0 | 0.10 | 0.12 | 0.11 | 0.00 | 0.00 | 0.00 | 0.31 | 0.31 | 0.32 | 0.00 | 0.00 | -0.01 | 0.470 | 0.333 | 67.44 | 17.3 |
| 20.5 | 0.14 | 0.16 | 0.16 | 0.00 | 0.00 | 0.00 | 0.28 | 0.29 | 0.29 | 0.00 | 0.00 | -0.01 | 0.489 | 0.294 | 61.10 | 15.1 |
| 21.0 | 0.18 | 0.19 | 0.20 | 0.00 | 0.00 | 0.01 | 0.25 | 0.26 | 0.27 | 0.00 | 0.00 | -0.01 | 0.505 | 0.254 | 54.16 | 13.3 |
| 21.5 | 0.23 | 0.23 | 0.23 | 0.00 | 0.00 | 0.00 | 0.24 | 0.23 | 0.25 | 0.00 | 0.00 | 0.00 | 0.529 | 0.225 | 49.12 | 11.4 |
| 22.0 | 0.26 | 0.27 | 0.26 | 0.00 | 0.00 | 0.00 | 0.20 | 0.21 | 0.22 | 0.00 | 0.00 | 0.00 | 0.547 | 0.193 | 42.99 | 10.0 |
| 22.5 | 0.30 | 0.30 | 0.30 | 0.00 | 0.00 | 0.00 | 0.19 | 0.19 | 0.20 | 0.00 | 0.00 | -0.01 | 0.572 | 0.169 | 38.56 | 8.5 |
| 23.0 | 0.33 | 0.34 | 0.33 | 0.00 | 0.00 | 0.00 | 0.18 | 0.18 | 0.19 | 0.00 | 0.00 | -0.01 | 0.598 | 0.154 | 35.91 | 7.2 |
| 23.5 | 0.36 | 0.36 | 0.36 | 0.00 | 0.00 | 0.00 | 0.17 | 0.18 | 0.18 | 0.00 | 0.00 | 0.00 | 0.615 | 0.144 | 34.31 | 6.4 |
| 24.0 | 0.39 | 0.38 | 0.38 | 0.00 | 0.00 | 0.00 | 0.16 | 0.17 | 0.17 | 0.00 | 0.00 | 0.00 | 0.633 | 0.130 | 31.60 | 5.7 |
| 24.5 | 0.41 | 0.40 | 0.40 | 0.00 | 0.00 | 0.00 | 0.16 | 0.16 | 0.16 | 0.00 | 0.00 | 0.00 | 0.648 | 0.121 | 30.07 | 5.1 |
| 25.0 | 0.42 | 0.42 | 0.41 | 0.00 | 0.00 | 0.01 | 0.15 | 0.13 | 0.15 | 0.00 | 0.00 | 0.00 | 0.656 | 0.109 | 27.64 | 4.7 |

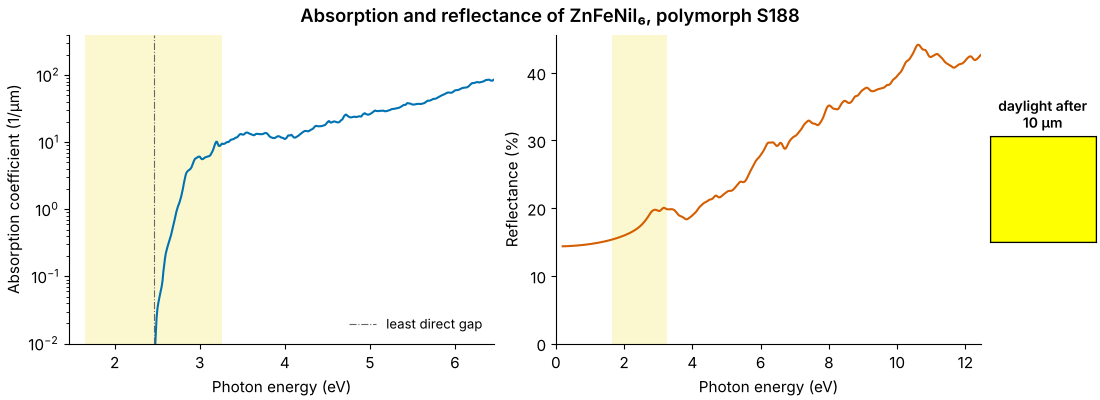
The absorption coefficient of the mean permittivity (left), and the reflectance face on as a mean over polarisations, smoothed by 0.05 eV (middle), moved up by 0.62 eV to HSE06's gap. Yellow marks the visible range. The square is the colour of daylight after 10 µm of the crystal, with no loss to reflection.

Daylight that has passed 10 µm of the crystal has the CIELAB coordinates L* 98, a* -25, b* 103, which is yellow. With no shift it has L* 22, a* 63, b* 39, which is dark red. Daylight and the eye are the CIE's standards, D65 and the observer of 1931.

These are the most prominent peaks of the mean ε₂ between bands below 12 eV, after smoothing by 0.1 eV. The shares are those of the transitions within 0.25 eV of each, by the shells on which they start and end.

| Energy (eV) | ε₂ | Largest shares |
| --- | --- | --- |
| 3.56 | 1.80 | I p → Ni d 46%, I p → Fe d 23% and I p → I p 9% |
| 7.34 | 7.79 | I p → I d 21%, I p → I p 16% and I p → Zn p 9% |

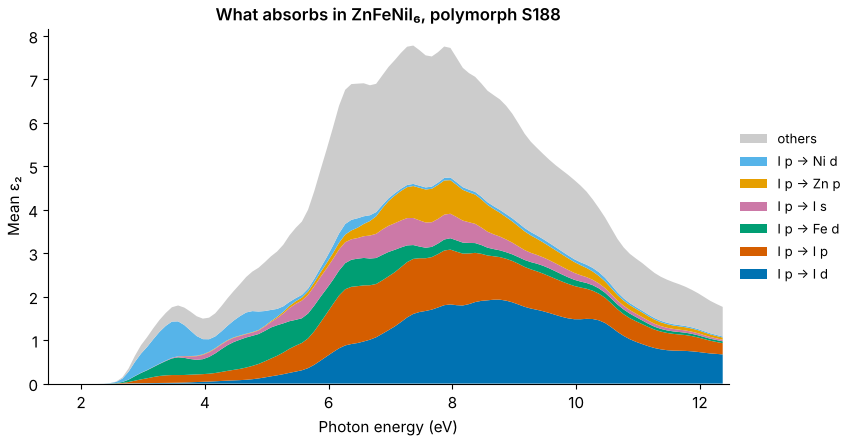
The mean ε₂, moved up by 0.62 eV to HSE06's gap, smoothed by 0.1 eV and split by the shells on which its transitions start and end. The shares are those at the coarser mesh's points, by the states' weights in the atoms' spheres.

#### Energy loss and films

A fast electron loses energy in proportion to −Im(1/ε), which peaks at a plasmon, where ε₁ passes through zero. A peak at which ε₁ stays far from zero comes from transitions between bands, and the main plasmon can lie above the range shown. Local fields, which are left out, move such peaks, and transitions above 30 eV count here only by their static part.

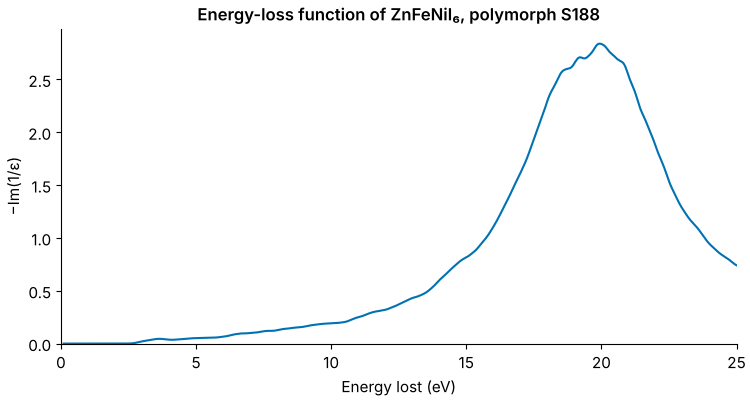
The loss function of the mean permittivity, as fast electrons would see it at small angles, moved up by 0.62 eV to HSE06's gap, smoothed by 0.1 eV.

| Peak (eV) | −Im(1/ε) | ε₁ there | ε₂ there |
| --- | --- | --- | --- |
| 19.94 | 2.84 | 0.11 | 0.32 |

A free-standing film of thickness d passes the share |(1 − r²) e^(iδ) / (1 − r² e^(2iδ))|² of the light, with r = (√ε − 1)/(√ε + 1) and δ = 2π √ε d/λ. The table gives it in %, for the mean permittivity.

| Wavelength (nm) | 50 nm | 200 nm | 1000 nm |
| --- | --- | --- | --- |
| 193 | 1.0 | 0.0 | 0.0 |
| 248 | 18.4 | 0.3 | 0.0 |
| 355 | 34.1 | 4.9 | 0.0 |
| 405 | 40.9 | 17.8 | 0.2 |
| 486 | 48.7 | 97.5 | 81.6 |
| 589 | 54.6 | 54.2 | 99.2 |
| 656 | 58.4 | 54.8 | 96.6 |
| 1064 | 76.2 | 85.1 | 73.0 |
| 1550 | 86.7 | 57.0 | 90.8 |
| 2500 | 94.3 | 61.0 | 75.8 |

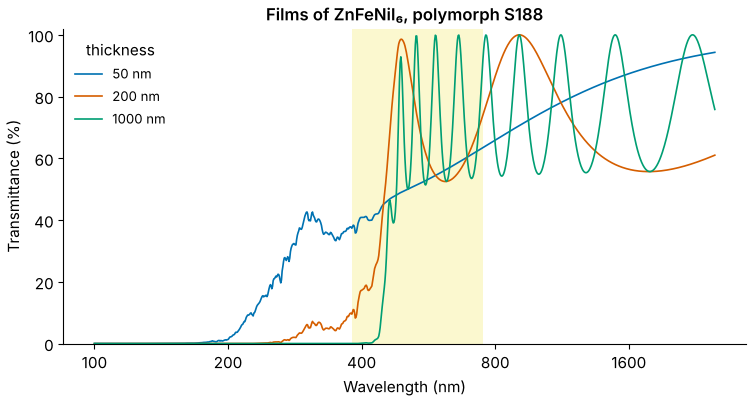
The transmittance of free-standing films of fine grains, with their interference fringes, moved up by 0.62 eV to HSE06's gap. Yellow marks the visible range.

#### Refractive index

Under the gap the principal indices are the roots of the tensor's eigenvalues, and the birefringence is the greatest less the least. The lattice's part, which lowers the index in the infrared, is left out.

| Wavelength (nm) | Least | Middle | Greatest | Mean | Birefringence |
| --- | --- | --- | --- | --- | --- |
| 589 | 2.264 | 2.387 | 2.389 | 2.347 | 0.125 |
| 656 | 2.239 | 2.353 | 2.356 | 2.316 | 0.117 |
| 1064 | 2.186 | 2.284 | 2.287 | 2.252 | 0.101 |
| 1550 | 2.171 | 2.265 | 2.268 | 2.235 | 0.097 |
| 2500 | 2.163 | 2.255 | 2.259 | 2.226 | 0.095 |
| 5000 | 2.159 | 2.251 | 2.254 | 2.221 | 0.095 |

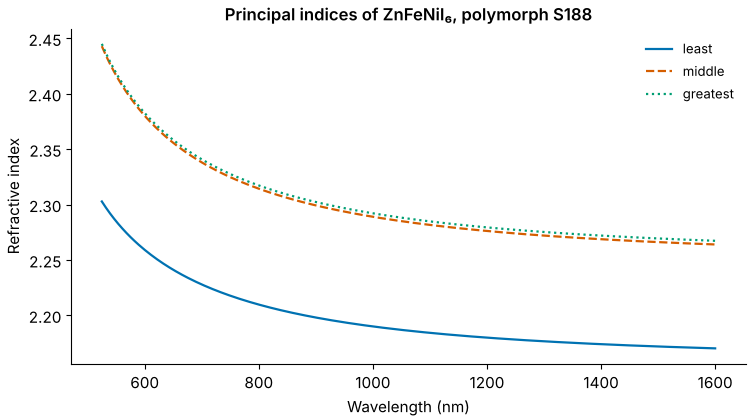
The three principal refractive indices where the crystal doesn't absorb by direct transitions, moved up by 0.62 eV to HSE06's gap. The lattice's part is left out.

Up to 1.85 eV the mean permittivity fits Sellmeier's form n² = 3.0288 + 1.9016 λ²/(λ² − 0.08033), with λ in µm, and misses by 1.9e-04 as a root mean square. From it come the group index, n − λ dn/dλ, and the dispersion of the group velocity, λ³/(2πc²) d²n/dλ². The lattice's part, which turns the dispersion negative in the infrared, is left out.

| Wavelength (nm) | Index | Group index | Dispersion (fs²/mm) |
| --- | --- | --- | --- |
| 1064 | 2.253 | 2.322 | 428 |
| 1550 | 2.235 | 2.266 | 261 |
| 2500 | 2.226 | 2.237 | 152 |

#### As a solar absorber

A film of thickness d with a mirror behind it absorbs the share 1 − exp(−2αd) of each energy in the standard spectrum AM1.5G (ASTM G173, 1000 W/m²), which gives its short-circuit current J. Its dark current is taken as the emission of a perfect absorber with its gap of 2.3388 eV, without spin–orbit coupling, at 300 K: J₀ = 2πq (kT)³ (x² + 2x + 2) exp(−x)/(h³c²) = 1.17e-33 mA/cm², with q the electron's charge and x the gap over kT. So a weak edge lowers the current, and isn't allowed to raise the open-circuit voltage, V = kT ln(J/J₀ + 1)/q. The efficiency is the greatest power on the diode's curve, J × V × the fill factor, over the sunlight's. All the sunlight above the gap would give 8.4 mA/cm² and 15.7%, which is Shockley and Queisser's limit. Defects, reflection and transport are left out.

| Thickness (nm) | J (mA/cm²) | Share of the light above the gap (%) | V (V) | Fill factor | Efficiency (%) |
| --- | --- | --- | --- | --- | --- |
| 50 | 1.68 | 20 | 1.974 | 0.931 | 3.1 |
| 100 | 2.51 | 30 | 1.984 | 0.931 | 4.6 |
| 200 | 3.29 | 39 | 1.991 | 0.931 | 6.1 |
| 500 | 4.10 | 49 | 1.997 | 0.932 | 7.6 |
| 1000 | 4.63 | 55 | 2.000 | 0.932 | 8.6 |
| 2000 | 5.13 | 61 | 2.003 | 0.932 | 9.6 |
| 5000 | 5.69 | 68 | 2.005 | 0.932 | 10.6 |

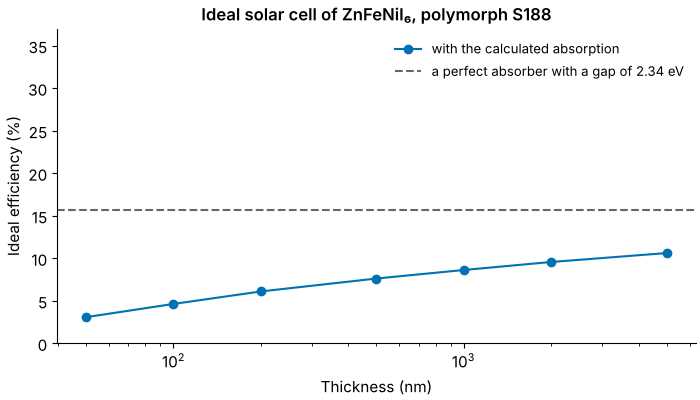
An ideal solar cell's efficiency against the film's thickness, with two passes of the light and a perfect absorber's dark current.

#### Error bars

Each value was found again from the coarser mesh's spectrum, and with the gap raised by its own error bar. Its error bar is the root of the sum of the two changes' squares. That covers the sampling of the Brillouin zone alone. The last column has each value with r²SCAN+rVV10+U's own gap, and so shows how much it hangs on the functional. Neither covers excitons, local fields or the lattice's motion.

|  | Finer mesh | Coarser mesh | Gap raised by its error bar | ± | With no shift |
| --- | --- | --- | --- | --- | --- |
| Mean electronic permittivity after the shift | 4.930 | 5.008 | 4.893 | 0.086 | 5.334 |
| Least principal permittivity | 4.658 | 4.683 | 4.625 | 0.041 | 5.014 |
| Greatest principal permittivity | 5.074 | 5.237 | 5.035 | 0.168 | 5.502 |
| Mean index at 589 nm | 2.3467 | 2.3635 | 2.3324 | 0.0221 | – |
| Birefringence at 589 nm without local fields | 0.1253 | 0.1559 | 0.1220 | 0.0308 | – |
| Energy at which absorption first reaches 1 per µm (eV) | 2.733 | 2.775 | 2.795 | 0.074 | 2.147 |
| Absorption 0.5 eV above the least direct gap (1/µm) | 5.84 | 4.85 | 5.98 | 1.00 | 4.56 |
| Absorption 1 eV above the least direct gap (1/µm) | 12.76 | 12.14 | 13.02 | 0.67 | 10.37 |
| Ideal solar efficiency of a 500 nm film (%) | 7.62 | 7.21 | 6.78 | 0.94 | 16.25 |
| Ideal solar efficiency of a 2 µm film (%) | 9.57 | 9.30 | 8.58 | 1.02 | 19.19 |
| Solar limit of a perfect absorber with the same gap (%) | 15.69 | 15.69 | 14.46 | 1.24 | 28.66 |
| Reflectance at 589 nm (%) | 16.19 | 16.43 | 15.98 | 0.32 | 19.43 |

The error bar of HSE06's gaps is the 0.0640 eV between its two meshes, and covers the mesh alone.

#### Limits

The least gap is 0.12 eV under the least direct one, and absorption between the two, which needs a phonon, a turned spin or both, is left out.

HSE06's own direct gap is as low as 2.38 eV at its few points, so the single shift's 2.46 eV is too high.

The shift rests on HSE06. Another hybrid can give another gap, which the error bars don't cover.

Local fields differ between the axes, so they can change the birefringence by far more than its error bar here. A self-consistent response to a field includes them, and this spectrum doesn't.

Transitions within an open shell (d–d or f–f), which are weak but can set a crystal's colour, aren't described by independent electrons. Nor are the multiplets and the pull of a hole left in such a shell, so an edge that starts on one is rough.



Further known sources of error: the limited number of empty bands.

## Carrier masses of ZnFeNiI6 (S188)

The bands are VASP's, in r²SCAN, with a Hubbard U where the polymorph has one.

The values are those of state S188, which stands for the polymorph.

### The bands

The cell, in Å, is the one relaxed in r²SCAN+rVV10, with 18 atoms. Tensors below are in its Cartesian frame, directions in square brackets are the nearest short multiples of its vectors, within 8°, and k-points are fractions of its reciprocal vectors.

```
    4.0278     0.0005    -0.0030
    0.0034     7.0511     0.0085
    0.0080     2.5315    20.5101
```

The density was found in r²SCAN+U without spin–orbit coupling, in VASP, with plane waves to 500 eV on a 6×4×2 mesh. rVV10, which serves the forces, is left out. U − J is 2.2 eV on Fe d, as fixed by matching HSE06's moment in this compound; 2.3 eV on Ni d, as fixed by matching HSE06's moment in this compound. The moments were started opposed, as in the lowest of the calculated orders that fit this cell, and the cell ended with 4.0 μB. That state is kept at every temperature. That parts the two spins' edges by 7 meV for holes and 139 meV for electrons. Once heat disorders the moments both spins would count alike, which can double a band's effective density of states and add up to (k/e) ln 2 to the size of its Seebeck coefficient.

VASP printed these iterations, with the energy, its change and the residuals:

```
       N       E                     dE             d eps       ncg     rms          rms(c)
DAV:   1     0.284377328705E+04    0.28438E+04   -0.66991E+04 16010   0.215E+03
DAV:   2     0.279336969760E+03   -0.25644E+04   -0.24324E+04 19000   0.962E+02
DAV:   3    -0.305248262938E+03   -0.58459E+03   -0.54674E+03 24270   0.574E+02
DAV:   4    -0.399418570443E+03   -0.94170E+02   -0.90752E+02 24570   0.245E+02
DAV:   5    -0.415353943243E+03   -0.15935E+02   -0.15506E+02 24610   0.101E+02
DAV:   6    -0.418860906493E+03   -0.35070E+01   -0.34139E+01 24570   0.530E+01    0.389E+01
DAV:   7    -0.369779000673E+03    0.49082E+02   -0.15640E+02 20400   0.238E+02    0.270E+01
DAV:   8    -0.371450701180E+03   -0.16717E+01   -0.24044E+01 23110   0.129E+02    0.387E+01
DAV:   9    -0.370237897659E+03    0.12128E+01   -0.21932E+01 22370   0.706E+01    0.128E+01
DAV:  10    -0.371446220990E+03   -0.12083E+01   -0.28273E+00 22480   0.420E+01    0.995E+00
DAV:  11    -0.372288316441E+03   -0.84210E+00   -0.34304E+00 23030   0.303E+01    0.114E+01
DAV:  12    -0.372270545460E+03    0.17771E-01   -0.29638E+00 23260   0.218E+01    0.701E+00
DAV:  13    -0.372797714878E+03   -0.52717E+00   -0.19729E+00 24380   0.195E+01    0.503E+00
DAV:  14    -0.372832015618E+03   -0.34301E-01   -0.17234E-01 24150   0.309E+00    0.491E+00
DAV:  15    -0.372891246253E+03   -0.59231E-01   -0.28156E-02 24540   0.204E+00    0.470E+00
DAV:  16    -0.373363350121E+03   -0.47210E+00   -0.47519E-01 22410   0.125E+01    0.264E+00
DAV:  17    -0.373464077776E+03   -0.10073E+00   -0.24122E-01 24580   0.895E+00    0.210E+00
DAV:  18    -0.373477878503E+03   -0.13801E-01   -0.37013E-02 24340   0.300E+00    0.180E+00
DAV:  19    -0.373482422153E+03   -0.45437E-02   -0.23317E-02 24080   0.344E+00    0.121E+00
DAV:  20    -0.373484481547E+03   -0.20594E-02   -0.35035E-02 23820   0.437E+00    0.545E-01
DAV:  21    -0.373486225628E+03   -0.17441E-02   -0.28564E-02 24340   0.311E+00    0.462E-01
DAV:  22    -0.373487474966E+03   -0.12493E-02   -0.83471E-03 22600   0.905E-01    0.440E-01
DAV:  23    -0.373487606591E+03   -0.13163E-03   -0.11286E-03 21690   0.333E-01    0.416E-01
DAV:  24    -0.373488621922E+03   -0.10153E-02   -0.53222E-03 18040   0.135E+00    0.371E-01
DAV:  25    -0.373488999462E+03   -0.37754E-03   -0.94064E-02 23230   0.468E+00    0.656E-01
DAV:  26    -0.373491567797E+03   -0.25683E-02   -0.12377E-02 21390   0.519E-01    0.458E-01
DAV:  27    -0.373491766783E+03   -0.19899E-03   -0.89881E-04 20360   0.313E-01    0.398E-01
DAV:  28    -0.373492017790E+03   -0.25101E-03   -0.62893E-04 12370   0.425E-01    0.323E-01
DAV:  29    -0.373492646869E+03   -0.62908E-03   -0.30211E-03 22650   0.777E-01    0.163E-01
DAV:  30    -0.373492916577E+03   -0.26971E-03   -0.78559E-04 13700   0.364E-01    0.131E-01
DAV:  31    -0.373493282604E+03   -0.36603E-03   -0.15243E-03 16020   0.453E-01    0.936E-02
DAV:  32    -0.373493606118E+03   -0.32351E-03   -0.17220E-03 15010   0.434E-01    0.819E-02
DAV:  33    -0.373493689268E+03   -0.83150E-04   -0.40411E-04 14870   0.130E-01    0.803E-02
DAV:  34    -0.373493690669E+03   -0.14003E-05   -0.35610E-05  9870   0.114E-01
   1 F= -.37349369E+03 E0= -.37349369E+03  d E =-.279254E-24  mag=     3.9991
```

Transport needs the bands' slopes within a few kT of each edge, which a uniform mesh smooths over where a valley is narrow. So the levels were found on a 10×6×2 mesh, and its spacing was then halved, up to three times, wherever a band bends sharply near an edge. That gave 448 distinct k-points, 64 of them on the uniform mesh. 32 valence and 10 conduction levels come within 1.2 eV of the edges, and BoltzTraP2 fitted each by a Fourier series that reaches 155 Å in real space. The density, the levels and the fit took 6215 s on 60 CPUs (Intel Xeon).

These are the levels in eV that VASP returned at the 160 k-points that come nearest to either edge, with the nearest first. V1 is the highest valence level and C1 the lowest conduction level.

| k | V3 | V2 | V1 | C1 | C2 | C3 |
| --- | --- | --- | --- | --- | --- | --- |
| (0.5, 0, 0.5) | 2.5647 | 2.8252 | 2.8313 | 4.8847 | 4.9171 | 5.2027 |
| (0, 0, 0.5) | 3.0549 | 3.1404 | 3.1475 | 5.0239 | 5.1641 | 5.2430 |
| (0, 0, 0.375) | 3.0554 | 3.1403 | 3.1473 | 5.0239 | 5.1635 | 5.2431 |
| (0, 0.042, 0.375) | 3.0517 | 3.1401 | 3.1472 | 5.0278 | 5.1614 | 5.2432 |
| (0.5, 0, 0.25) | 2.5599 | 2.8239 | 2.8310 | 4.8851 | 4.9176 | 5.2025 |
| (0, 0.042, 0.25) | 3.0519 | 3.1401 | 3.1470 | 5.0278 | 5.1601 | 5.2432 |
| (0, 0.042, 0.5) | 3.0525 | 3.1400 | 3.1469 | 5.0277 | 5.1619 | 5.2431 |
| (0, 0, 0.25) | 3.0566 | 3.1402 | 3.1468 | 5.0239 | 5.1623 | 5.2431 |
| (0.5, 0, 0) | 2.5547 | 2.8225 | 2.8308 | 4.8856 | 4.9181 | 5.2023 |
| (0, 0.042, 0.125) | 3.0531 | 3.1400 | 3.1465 | 5.0277 | 5.1588 | 5.2432 |
| (0, 0.042, −0.375) | 3.0539 | 3.1399 | 3.1464 | 5.0278 | 5.1613 | 5.2432 |
| (0, 0, 0.125) | 3.0578 | 3.1401 | 3.1463 | 5.0239 | 5.1610 | 5.2431 |
| (0, 0, 0) | 3.0583 | 3.1401 | 3.1461 | 5.0239 | 5.1605 | 5.2431 |
| (0, 0.042, 0) | 3.0545 | 3.1399 | 3.1460 | 5.0278 | 5.1582 | 5.2432 |
| (0, 0.042, −0.25) | 3.0550 | 3.1398 | 3.1459 | 5.0277 | 5.1600 | 5.2432 |
| (0, 0.042, −0.125) | 3.0552 | 3.1398 | 3.1457 | 5.0278 | 5.1587 | 5.2432 |
| (0, 0.083, 0.25) | 3.0441 | 3.1384 | 3.1454 | 5.0390 | 5.1534 | 5.2435 |
| (0, 0.083, 0.125) | 3.0441 | 3.1384 | 3.1452 | 5.0391 | 5.1520 | 5.2435 |
| (0, 0.083, 0.375) | 3.0451 | 3.1383 | 3.1451 | 5.0390 | 5.1547 | 5.2434 |
| (0, 0.083, 0) | 3.0453 | 3.1383 | 3.1447 | 5.0390 | 5.1515 | 5.2435 |
| (0, 0.083, 0.5) | 3.0466 | 3.1382 | 3.1446 | 5.0390 | 5.1552 | 5.2434 |
| (0, 0.083, −0.125) | 3.0468 | 3.1381 | 3.1442 | 5.0390 | 5.1520 | 5.2435 |
| (0, 0.083, −0.375) | 3.0477 | 3.1381 | 3.1441 | 5.0391 | 5.1546 | 5.2435 |
| (0, 0.083, −0.25) | 3.0478 | 3.1381 | 3.1439 | 5.0391 | 5.1533 | 5.2435 |
| (0.45, 0, 0.5) | 2.6047 | 2.7877 | 2.8672 | 4.8913 | 4.9323 | 5.1714 |
| (0, 0.125, 0.125) | 3.0347 | 3.1337 | 3.1408 | 5.0570 | 5.1406 | 5.2035 |
| (0, 0.125, 0) | 3.0348 | 3.1337 | 3.1406 | 5.0571 | 5.1401 | 5.2032 |
| (0, 0.125, 0.25) | 3.0357 | 3.1337 | 3.1406 | 5.0571 | 5.1419 | 5.2034 |
| (0.45, 0, 0.25) | 2.5982 | 2.7872 | 2.8669 | 4.8919 | 4.9326 | 5.1708 |
| (0.45, 0, −0.25) | 2.5982 | 2.7866 | 2.8669 | 4.8919 | 4.9326 | 5.1709 |
| (0, 0.125, −0.125) | 3.0360 | 3.1336 | 3.1401 | 5.0571 | 5.1407 | 5.2029 |
| (0, 0.125, 0.375) | 3.0372 | 3.1335 | 3.1400 | 5.0571 | 5.1432 | 5.2031 |
| (0.45, 0, 0) | 2.5928 | 2.7860 | 2.8666 | 4.8925 | 4.9328 | 5.1703 |
| (0, 0.125, 0.5) | 3.0384 | 3.1334 | 3.1395 | 5.0571 | 5.1438 | 5.2028 |
| (0, 0.125, −0.25) | 3.0376 | 3.1335 | 3.1395 | 5.0571 | 5.1420 | 5.2026 |
| (0, 0.125, −0.375) | 3.0386 | 3.1334 | 3.1393 | 5.0571 | 5.1433 | 5.2026 |
| (0.25, 0.25, 0.25) | 2.7963 | 2.8658 | 2.9205 | 4.8975 | 4.9439 | 5.1863 |
| (0.25, −0.25, −0.25) | 2.7945 | 2.8644 | 2.9174 | 4.8977 | 4.9438 | 5.1852 |
| (0.25, 0.25, 0.5) | 2.7956 | 2.8664 | 2.9205 | 4.8979 | 4.9438 | 5.1864 |
| (0.25, 0.25, 0) | 2.8026 | 2.8654 | 2.9190 | 4.8980 | 4.9443 | 5.1865 |
| (0.25, −0.25, 0) | 2.7999 | 2.8637 | 2.9159 | 4.8982 | 4.9442 | 5.1854 |
| (0.25, −0.25, 0.5) | 2.7928 | 2.8650 | 2.9167 | 4.8982 | 4.9437 | 5.1852 |
| (0.25, 0.25, −0.25) | 2.8000 | 2.8660 | 2.9190 | 4.8984 | 4.9442 | 5.1866 |
| (0.25, −0.25, 0.25) | 2.7969 | 2.8643 | 2.9152 | 4.8987 | 4.9441 | 5.1854 |
| (0, 0.167, 0) | 3.0243 | 3.1253 | 3.1326 | 5.0807 | 5.1232 | 5.1490 |
| (0, 0.167, 0.125) | 3.0251 | 3.1252 | 3.1324 | 5.0807 | 5.1235 | 5.1494 |
| (0, 0.167, −0.125) | 3.0247 | 3.1253 | 3.1322 | 5.0807 | 5.1237 | 5.1486 |
| (0, 0.167, 0.25) | 3.0265 | 3.1250 | 3.1319 | 5.0807 | 5.1245 | 5.1496 |
| (0, 0.167, −0.25) | 3.0261 | 3.1251 | 3.1316 | 5.0807 | 5.1249 | 5.1484 |
| (0.25, 0.333, 0.25) | 2.8020 | 2.8053 | 2.9039 | 4.9009 | 4.9703 | 5.1896 |
| (0.25, −0.333, −0.25) | 2.8024 | 2.8053 | 2.9027 | 4.9009 | 4.9703 | 5.1884 |
| (0, 0.167, 0.375) | 3.0279 | 3.1249 | 3.1313 | 5.0807 | 5.1256 | 5.1494 |
| (0, 0.167, −0.375) | 3.0275 | 3.1249 | 3.1311 | 5.0807 | 5.1258 | 5.1486 |
| (0, 0.167, 0.5) | 3.0283 | 3.1249 | 3.1310 | 5.0807 | 5.1261 | 5.1490 |
| (0.25, 0.333, 0.5) | 2.7960 | 2.8081 | 2.9040 | 4.9013 | 4.9702 | 5.1898 |
| (0.25, −0.333, 0.5) | 2.7967 | 2.8082 | 2.9024 | 4.9014 | 4.9702 | 5.1886 |
| (0.25, 0.333, 0) | 2.7998 | 2.8067 | 2.9035 | 4.9017 | 4.9702 | 5.1899 |
| (0.25, −0.333, 0) | 2.7991 | 2.8067 | 2.9021 | 4.9018 | 4.9703 | 5.1887 |
| (0.5, 0.083, 0.5) | 2.5636 | 2.8222 | 2.8284 | 4.9019 | 4.9334 | 5.2021 |
| (0.25, 0.333, −0.25) | 2.7935 | 2.8093 | 2.9037 | 4.9020 | 4.9700 | 5.1901 |
| (0.5, 0.083, 0.25) | 2.5573 | 2.8202 | 2.8279 | 4.9020 | 4.9338 | 5.2019 |
| (0.25, −0.333, 0.25) | 2.7932 | 2.8095 | 2.9018 | 4.9022 | 4.9701 | 5.1889 |
| (0.5, 0.083, −0.25) | 2.5610 | 2.8223 | 2.8285 | 4.9025 | 4.9337 | 5.2018 |
| (0.5, 0.083, 0) | 2.5545 | 2.8202 | 2.8280 | 4.9026 | 4.9341 | 5.2017 |
| (0.2, 0.333, 0.25) | 2.7810 | 2.8193 | 2.9006 | 4.9032 | 4.9631 | 5.1778 |
| (0.2, −0.333, −0.25) | 2.7812 | 2.8168 | 2.9016 | 4.9034 | 4.9631 | 5.1767 |
| (0.2, 0.333, 0) | 2.7818 | 2.8165 | 2.9008 | 4.9038 | 4.9635 | 5.1778 |
| (0.2, 0.333, 0.5) | 2.7895 | 2.8121 | 2.9003 | 4.9039 | 4.9632 | 5.1780 |
| (0.2, −0.333, 0) | 2.7828 | 2.8124 | 2.9021 | 4.9040 | 4.9635 | 5.1767 |
| (0.2, −0.333, 0.5) | 2.7905 | 2.8112 | 2.9003 | 4.9041 | 4.9632 | 5.1768 |
| (0.2, 0.25, 0.25) | 2.8166 | 2.8859 | 2.9161 | 4.9043 | 4.9365 | 5.1909 |
| (0.025, 0.042, 0.5) | 3.0431 | 3.1214 | 3.1278 | 5.0347 | 5.1619 | 5.2333 |
| (0.2, 0.333, −0.25) | 2.7900 | 2.8090 | 2.9005 | 4.9045 | 4.9635 | 5.1779 |
| (0.025, 0.042, 0.375) | 3.0432 | 3.1213 | 3.1277 | 5.0347 | 5.1615 | 5.2333 |
| (0.2, −0.25, −0.25) | 2.8153 | 2.8848 | 2.9133 | 4.9046 | 4.9363 | 5.1897 |
| (0.025, 0.042, −0.375) | 3.0437 | 3.1213 | 3.1276 | 5.0347 | 5.1613 | 5.2334 |
| (0.2, 0.25, 0) | 2.8142 | 2.8841 | 2.9151 | 4.9047 | 4.9374 | 5.1911 |
| (0.2, −0.333, 0.25) | 2.7915 | 2.8067 | 2.9007 | 4.9047 | 4.9636 | 5.1769 |
| (0.025, 0, 0.5) | 3.0429 | 3.1209 | 3.1274 | 5.0312 | 5.1645 | 5.2329 |
| (0.025, −0.042, 0.5) | 3.0404 | 3.1209 | 3.1274 | 5.0349 | 5.1620 | 5.2331 |
| (0.2, 0.25, 0.5) | 2.8120 | 2.8880 | 2.9181 | 4.9049 | 4.9365 | 5.1913 |
| (0.2, −0.25, 0) | 2.8141 | 2.8829 | 2.9122 | 4.9049 | 4.9373 | 5.1899 |
| (0.025, −0.042, −0.375) | 3.0404 | 3.1208 | 3.1273 | 5.0349 | 5.1616 | 5.2331 |
| (0.025, 0, −0.375) | 3.0433 | 3.1208 | 3.1272 | 5.0312 | 5.1640 | 5.2329 |
| (0.025, 0.042, 0.25) | 3.0441 | 3.1209 | 3.1272 | 5.0347 | 5.1604 | 5.2333 |
| (0.025, 0.042, −0.25) | 3.0447 | 3.1210 | 3.1272 | 5.0347 | 5.1600 | 5.2335 |
| (0.025, 0, 0.375) | 3.0433 | 3.1207 | 3.1271 | 5.0312 | 5.1640 | 5.2329 |
| (0.025, 0.083, 0.375) | 3.0371 | 3.1209 | 3.1271 | 5.0453 | 5.1541 | 5.2337 |
| (0.025, −0.042, 0.375) | 3.0411 | 3.1207 | 3.1271 | 5.0349 | 5.1615 | 5.2332 |
| (0.2, 0.25, −0.25) | 2.8103 | 2.8864 | 2.9171 | 4.9052 | 4.9375 | 5.1915 |
| (0.2, −0.25, 0.5) | 2.8104 | 2.8868 | 2.9136 | 4.9052 | 4.9363 | 5.1900 |
| (0.025, 0.083, 0.5) | 3.0375 | 3.1209 | 3.1270 | 5.0453 | 5.1545 | 5.2337 |
| (0.025, 0.083, 0.25) | 3.0373 | 3.1207 | 3.1269 | 5.0452 | 5.1530 | 5.2337 |
| (0.025, −0.042, −0.25) | 3.0412 | 3.1205 | 3.1269 | 5.0349 | 5.1605 | 5.2332 |
| (0.025, 0.083, −0.375) | 3.0380 | 3.1208 | 3.1268 | 5.0453 | 5.1538 | 5.2338 |
| (0.025, 0.042, 0.125) | 3.0452 | 3.1205 | 3.1267 | 5.0347 | 5.1591 | 5.2334 |
| (0.025, 0.042, −0.125) | 3.0454 | 3.1206 | 3.1267 | 5.0347 | 5.1589 | 5.2335 |
| (0.2, −0.25, 0.25) | 2.8095 | 2.8850 | 2.9125 | 4.9056 | 4.9373 | 5.1903 |
| (0.025, 0, −0.25) | 3.0442 | 3.1204 | 3.1266 | 5.0312 | 5.1628 | 5.2330 |
| (0.025, 0.083, 0.125) | 3.0377 | 3.1205 | 3.1266 | 5.0452 | 5.1516 | 5.2337 |
| (0.025, 0.083, −0.25) | 3.0383 | 3.1206 | 3.1266 | 5.0453 | 5.1526 | 5.2339 |
| (0.025, −0.042, 0.25) | 3.0419 | 3.1204 | 3.1266 | 5.0349 | 5.1602 | 5.2333 |
| (0.025, 0, 0.25) | 3.0443 | 3.1202 | 3.1265 | 5.0312 | 5.1628 | 5.2329 |
| (0.025, 0.042, 0) | 3.0457 | 3.1204 | 3.1265 | 5.0347 | 5.1585 | 5.2334 |
| (0.025, −0.083, −0.375) | 3.0347 | 3.1202 | 3.1265 | 5.0455 | 5.1544 | 5.2337 |
| (0.025, 0.083, 0) | 3.0379 | 3.1203 | 3.1264 | 5.0452 | 5.1510 | 5.2338 |
| (0.025, 0.083, −0.125) | 3.0382 | 3.1204 | 3.1264 | 5.0453 | 5.1514 | 5.2339 |
| (0.025, −0.083, 0.5) | 3.0351 | 3.1202 | 3.1264 | 5.0455 | 5.1548 | 5.2337 |
| (0.025, −0.083, −0.25) | 3.0346 | 3.1200 | 3.1264 | 5.0455 | 5.1532 | 5.2337 |
| (0.025, −0.042, −0.125) | 3.0421 | 3.1200 | 3.1263 | 5.0349 | 5.1593 | 5.2332 |
| (0.025, −0.083, 0.375) | 3.0357 | 3.1200 | 3.1262 | 5.0455 | 5.1541 | 5.2338 |
| (0.025, −0.042, 0.125) | 3.0424 | 3.1200 | 3.1262 | 5.0349 | 5.1591 | 5.2333 |
| (0.025, −0.083, −0.125) | 3.0349 | 3.1198 | 3.1261 | 5.0455 | 5.1519 | 5.2338 |
| (0.025, −0.042, 0) | 3.0425 | 3.1198 | 3.1261 | 5.0349 | 5.1587 | 5.2333 |
| (0.025, 0, −0.125) | 3.0451 | 3.1198 | 3.1260 | 5.0312 | 5.1616 | 5.2330 |
| (0.025, 0, 0.125) | 3.0451 | 3.1197 | 3.1259 | 5.0312 | 5.1616 | 5.2330 |
| (0.025, −0.083, 0) | 3.0351 | 3.1196 | 3.1259 | 5.0455 | 5.1513 | 5.2338 |
| (0.025, −0.083, 0.25) | 3.0358 | 3.1198 | 3.1259 | 5.0455 | 5.1529 | 5.2339 |
| (0.025, −0.083, 0.125) | 3.0355 | 3.1196 | 3.1258 | 5.0455 | 5.1517 | 5.2339 |
| (0.025, 0, 0) | 3.0455 | 3.1195 | 3.1257 | 5.0313 | 5.1612 | 5.2330 |
| (0.025, 0.125, 0.25) | 3.0259 | 3.1173 | 3.1234 | 5.0624 | 5.1407 | 5.1973 |
| (0.025, 0.125, 0.125) | 3.0253 | 3.1171 | 3.1233 | 5.0624 | 5.1395 | 5.1975 |
| (0.025, 0.125, 0.375) | 3.0268 | 3.1173 | 3.1233 | 5.0624 | 5.1419 | 5.1970 |
| (0.025, 0.125, 0) | 3.0253 | 3.1170 | 3.1232 | 5.0624 | 5.1389 | 5.1973 |
| (0.025, 0.125, 0.5) | 3.0276 | 3.1172 | 3.1231 | 5.0624 | 5.1424 | 5.1967 |
| (0.025, 0.125, −0.125) | 3.0260 | 3.1170 | 3.1231 | 5.0624 | 5.1394 | 5.1971 |
| (0.025, 0.125, −0.375) | 3.0277 | 3.1171 | 3.1230 | 5.0624 | 5.1418 | 5.1966 |
| (0.025, 0.125, −0.25) | 3.0271 | 3.1170 | 3.1230 | 5.0625 | 5.1406 | 5.1967 |
| (0.025, −0.125, −0.25) | 3.0247 | 3.1166 | 3.1228 | 5.0625 | 5.1411 | 5.1976 |
| (0.025, −0.125, −0.375) | 3.0256 | 3.1166 | 3.1227 | 5.0625 | 5.1423 | 5.1973 |
| (0.025, −0.125, −0.125) | 3.0240 | 3.1165 | 3.1227 | 5.0625 | 5.1398 | 5.1977 |
| (0.45, 0.083, 0.5) | 2.6020 | 2.7856 | 2.8642 | 4.9096 | 4.9454 | 5.1724 |
| (0.025, −0.125, 0) | 3.0239 | 3.1164 | 3.1226 | 5.0625 | 5.1393 | 5.1976 |
| (0.025, −0.125, 0.125) | 3.0246 | 3.1163 | 3.1225 | 5.0625 | 5.1398 | 5.1973 |
| (0.025, −0.125, 0.5) | 3.0264 | 3.1165 | 3.1225 | 5.0625 | 5.1428 | 5.1970 |
| (0.45, 0.083, 0.25) | 2.5969 | 2.7842 | 2.8639 | 4.9098 | 4.9457 | 5.1720 |
| (0.025, −0.125, 0.25) | 3.0257 | 3.1163 | 3.1224 | 5.0625 | 5.1410 | 5.1970 |
| (0.45, −0.083, 0.5) | 2.5990 | 2.7859 | 2.8635 | 4.9099 | 4.9451 | 5.1721 |
| (0.025, −0.125, 0.375) | 3.0264 | 3.1164 | 3.1223 | 5.0625 | 5.1422 | 5.1968 |
| (0.45, −0.083, −0.25) | 2.5919 | 2.7846 | 2.8628 | 4.9101 | 4.9454 | 5.1718 |
| (0.45, 0.083, −0.25) | 2.5985 | 2.7852 | 2.8646 | 4.9103 | 4.9454 | 5.1716 |
| (0.45, 0.083, 0) | 2.5932 | 2.7837 | 2.8642 | 4.9105 | 4.9457 | 5.1712 |
| (0.45, −0.083, 0.25) | 2.5966 | 2.7862 | 2.8638 | 4.9106 | 4.9451 | 5.1713 |
| (0.45, −0.083, 0) | 2.5906 | 2.7849 | 2.8631 | 4.9108 | 4.9454 | 5.1710 |
| (0, 0.208, 0) | 3.0130 | 3.1130 | 3.1206 | 5.0848 | 5.1085 | 5.1105 |
| (0, 0.208, −0.125) | 3.0126 | 3.1130 | 3.1206 | 5.0842 | 5.1085 | 5.1112 |
| (0, 0.208, 0.125) | 3.0142 | 3.1128 | 3.1201 | 5.0853 | 5.1085 | 5.1106 |
| (0, 0.208, −0.25) | 3.0134 | 3.1129 | 3.1201 | 5.0839 | 5.1085 | 5.1123 |
| (0, 0.208, 0.25) | 3.0157 | 3.1125 | 3.1195 | 5.0854 | 5.1085 | 5.1114 |
| (0, 0.208, −0.375) | 3.0149 | 3.1127 | 3.1194 | 5.0841 | 5.1086 | 5.1131 |
| (0, 0.208, 0.375) | 3.0165 | 3.1124 | 3.1190 | 5.0852 | 5.1085 | 5.1125 |
| (0, 0.208, 0.5) | 3.0162 | 3.1125 | 3.1189 | 5.0846 | 5.1085 | 5.1132 |
| (0.025, 0.167, 0) | 3.0123 | 3.1095 | 3.1159 | 5.0853 | 5.1214 | 5.1462 |
| (0.025, 0.167, 0.125) | 3.0127 | 3.1096 | 3.1158 | 5.0853 | 5.1217 | 5.1465 |
| (0.025, 0.167, −0.125) | 3.0130 | 3.1095 | 3.1158 | 5.0854 | 5.1218 | 5.1458 |
| (0.025, 0.167, 0.25) | 3.0137 | 3.1096 | 3.1157 | 5.0853 | 5.1226 | 5.1466 |
| (0.025, 0.167, −0.25) | 3.0142 | 3.1094 | 3.1156 | 5.0854 | 5.1228 | 5.1456 |
| (0.025, 0.167, 0.375) | 3.0149 | 3.1096 | 3.1155 | 5.0853 | 5.1236 | 5.1464 |
| (0.25, 0.167, 0.25) | 2.7780 | 2.8412 | 2.9265 | 4.9168 | 4.9494 | 5.1629 |
| (0.25, 0.167, 0.5) | 2.7786 | 2.8437 | 2.9228 | 4.9168 | 4.9495 | 5.1626 |

BoltzTraP2 returned 3.1475 eV for the valence band's top and 4.8847 eV for the conduction band's bottom. Their difference is a gap of 1.737 eV, against 0.687 eV in the run that relaxed the cell, which had rVV10 and other settings, and no Hubbard term. The gap is left as it is, with no hybrid's correction.

A series can swing between its points, so 40 further k-points beside the edges were calculated and kept out of the fit:

| k | V1 calculated | V1 fitted | C1 calculated | C1 fitted |
| --- | --- | --- | --- | --- |
| (−0.003, 0.007, 0.035) | 3.1458 | 3.1459 | 5.0241 | 5.0241 |
| (0.016, −0.019, 0.026) | 3.1379 | 3.1384 | 5.0276 | 5.0277 |
| (0.01, 0.047, −0.096) | 3.1428 | 3.1429 | 5.0299 | 5.0299 |
| (0.041, −0.038, −0.176) | 3.0944 | 3.0938 | 5.0458 | 5.0458 |
| (−0.003, 0.007, −0.464) | 3.1472 | 3.1472 | 5.0241 | 5.0241 |
| (0.016, −0.019, −0.474) | 3.1394 | 3.1398 | 5.0276 | 5.0276 |
| (0.01, 0.047, 0.404) | 3.1441 | 3.1443 | 5.0299 | 5.0299 |
| (0.041, −0.038, 0.324) | 3.0964 | 3.0955 | 5.0459 | 5.0459 |
| (−0.003, 0.174, 0.035) | 3.1305 | 3.1305 | 5.0852 | 5.0853 |
| (0.016, 0.148, 0.026) | 3.1300 | 3.1301 | 5.0714 | 5.0714 |
| (0.01, 0.214, −0.096) | 3.1164 | 3.1165 | 5.0773 | 5.0776 |
| (0.041, 0.129, −0.176) | 3.0960 | 3.0960 | 5.0728 | 5.0728 |
| (−0.003, 0.174, −0.464) | 3.1289 | 3.1289 | 5.0853 | 5.0853 |
| (0.016, 0.148, −0.474) | 3.1290 | 3.1290 | 5.0714 | 5.0714 |
| (0.01, 0.214, 0.404) | 3.1148 | 3.1149 | 5.0780 | 5.0783 |
| (0.041, 0.129, 0.324) | 3.0958 | 3.0955 | 5.0727 | 5.0727 |
| (−0.003, 0.341, 0.035) | 3.0659 | 3.0660 | 4.9481 | 4.9480 |
| (0.016, 0.315, 0.026) | 3.0716 | 3.0717 | 4.9685 | 4.9686 |
| (0.01, 0.38, −0.096) | 3.0481 | 3.0482 | 4.9287 | 4.9279 |
| (0.041, 0.295, −0.176) | 3.0459 | 3.0458 | 4.9918 | 4.9919 |
| (0.197, 0.341, 0.035) | 2.8987 | 2.8991 | 4.9059 | 4.9056 |
| (0.216, 0.315, 0.026) | 2.9071 | 2.9060 | 4.8967 | 4.8975 |
| (0.21, 0.38, −0.096) | 2.8900 | 2.8893 | 4.9104 | 4.9090 |
| (0.241, 0.295, −0.176) | 2.9125 | 2.9120 | 4.8954 | 4.8959 |
| (0.197, 0.341, −0.464) | 2.8979 | 2.8984 | 4.9063 | 4.9059 |
| (0.216, 0.315, −0.474) | 2.9076 | 2.9065 | 4.8969 | 4.8977 |
| (0.21, 0.38, 0.404) | 2.8900 | 2.8896 | 4.9097 | 4.9083 |
| (0.241, 0.295, 0.324) | 2.9131 | 2.9127 | 4.8942 | 4.8948 |
| (0.197, −0.326, 0.035) | 2.9028 | 2.9032 | 4.9049 | 4.9050 |
| (0.216, −0.352, 0.026) | 2.8994 | 2.8984 | 4.9021 | 4.9015 |
| (0.21, −0.286, −0.096) | 2.9102 | 2.9096 | 4.8978 | 4.8986 |
| (0.241, −0.371, −0.176) | 2.8946 | 2.8944 | 4.9081 | 4.9075 |
| (0.497, 0.007, 0.035) | 2.8314 | 2.8310 | 4.8857 | 4.8857 |
| (−0.484, −0.019, 0.026) | 2.8401 | 2.8357 | 4.8871 | 4.8871 |
| (−0.49, 0.047, −0.096) | 2.8347 | 2.8321 | 4.8913 | 4.8914 |
| (−0.459, −0.038, −0.176) | 2.8593 | 2.8574 | 4.8933 | 4.8934 |
| (0.497, 0.007, −0.464) | 2.8321 | 2.8315 | 4.8848 | 4.8849 |
| (−0.484, −0.019, −0.474) | 2.8411 | 2.8362 | 4.8861 | 4.8862 |
| (−0.49, 0.047, 0.404) | 2.8354 | 2.8323 | 4.8905 | 4.8905 |
| (−0.459, −0.038, 0.324) | 2.8600 | 2.8580 | 4.8931 | 4.8932 |

Over all the bands, weighted by how near each level is to its edge, the root mean square miss is 1.0 meV. The series doesn't overshoot the calculated edges.

### Valleys and band edges

A valley is a minimum of a band's distance from the gap. Minima with a barrier of under 15 meV between them count as one valley, which is placed at a point of symmetry if it holds one, and its depth is that of its lowest point. These lie within 0.3 eV of their edge. Copies are those that symmetry makes, less any that are joined in that way, and more copies or bands hold more carriers at the same energy. Each band here holds one electron to a cell, since the two spins are counted apart.

| Carriers | k | Depth (eV) | Copies | Bands |
| --- | --- | --- | --- | --- |
| holes | (0, 0, 0.5) | 0.000 | 1 | 2 |
| holes | (0, 0, 0) | 0.089 | 1 | 1 |
| holes | (0, 0, 0) | 0.111 | 1 | 1 |
| holes | (0, 0, 0.5) | 0.132 | 1 | 1 |
| holes | (0, 0, 0) | 0.139 | 1 | 1 |
| holes | (0, 0, 0) | 0.167 | 1 | 2 |
| holes | (0.281, 0.017, 0.042) | 0.211 | 2 | 1 |
| holes | (0, 0.5, 0) | 0.249 | 1 | 1 |
| electrons | (0.5, 0, 0.5) | 0.000 | 1 | 1 |
| electrons | (0.229, 0.283, 0.25) | 0.010 | 2 | 1 |
| electrons | (0.229, −0.283, −0.25) | 0.010 | 2 | 1 |
| electrons | (0.5, 0, 0.5) | 0.032 | 1 | 1 |
| electrons | (0, 0.5, 0.5) | 0.034 | 1 | 1 |
| electrons | (0.219, −0.233, −0.375) | 0.048 | 2 | 1 |
| electrons | (−0.219, −0.233, −0.375) | 0.048 | 2 | 1 |
| electrons | (0, 0.5, 0) | 0.066 | 1 | 1 |
| electrons | (0, 0, 0.5) | 0.139 | 1 | 1 |
| electrons | (0.333, 0, 0) | 0.167 | 2 | 1 |

The highest valence band is 0.59 eV wide among the calculated points, and the lowest conduction band 0.28 eV.

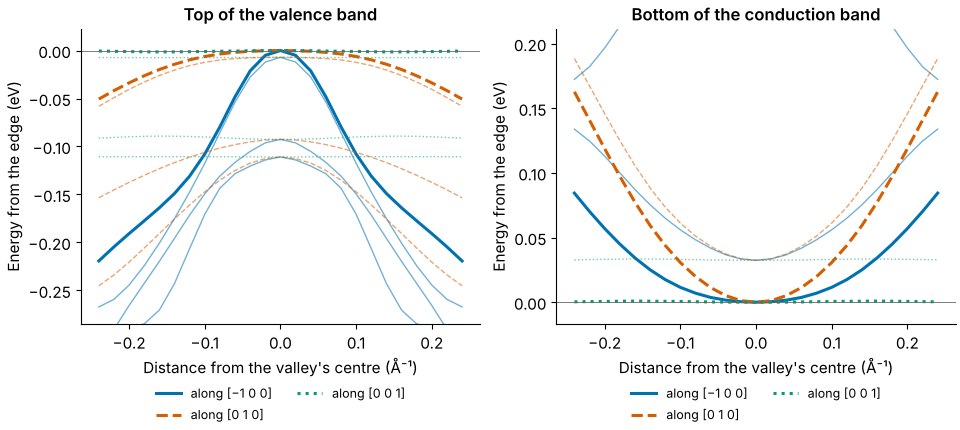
The interpolated bands of ZnFeNiI6 (S188) near each edge, in r²SCAN+U, along the three principal axes of that side's conductivity. Thick lines are the band at the edge, and thin ones any of the next three that come into view. The two panels have their own scales.

The band at the holes' edge, in eV from that edge, through k = (0, 0, 0.5):

| Distance (Å⁻¹) | Along [−1 0 0] | Along [0 1 0] | Along [0 0 1] |
| --- | --- | --- | --- |
| −0.24 | −0.2193 | −0.0506 | −0.0005 |
| −0.22 | −0.2046 | −0.0418 | −0.0008 |
| −0.20 | −0.1908 | −0.0337 | −0.0011 |
| −0.18 | −0.1775 | −0.0263 | −0.0013 |
| −0.16 | −0.1639 | −0.0198 | −0.0014 |
| −0.14 | −0.1490 | −0.0143 | −0.0014 |
| −0.12 | −0.1309 | −0.0097 | −0.0012 |
| −0.10 | −0.1079 | −0.0062 | −0.0010 |
| −0.08 | −0.0795 | −0.0036 | −0.0007 |
| −0.06 | −0.0482 | −0.0019 | −0.0005 |
| −0.04 | −0.0212 | −0.0008 | −0.0002 |
| −0.02 | −0.0050 | −0.0002 | −0.0001 |
| 0.00 | 0.0000 | 0.0000 | 0.0000 |
| 0.02 | −0.0050 | −0.0002 | −0.0001 |
| 0.04 | −0.0212 | −0.0008 | −0.0002 |
| 0.06 | −0.0482 | −0.0019 | −0.0005 |
| 0.08 | −0.0795 | −0.0036 | −0.0007 |
| 0.10 | −0.1079 | −0.0062 | −0.0010 |
| 0.12 | −0.1309 | −0.0097 | −0.0012 |
| 0.14 | −0.1490 | −0.0143 | −0.0014 |
| 0.16 | −0.1639 | −0.0198 | −0.0014 |
| 0.18 | −0.1775 | −0.0263 | −0.0013 |
| 0.20 | −0.1908 | −0.0337 | −0.0011 |
| 0.22 | −0.2046 | −0.0418 | −0.0008 |
| 0.24 | −0.2193 | −0.0506 | −0.0005 |

Its rise is its mean move away from the gap at ±0.04 Å⁻¹, and a parabola has m/mₑ = 3.81 eV Å² × k² over that rise. These masses are the fitted series' at this one point, and the next section's average over all the warm carriers. A rise that is smaller than the fit's miss of 1.0 meV gives only a rough one.

| Along | Rise (meV) | Mass (mₑ) |
| --- | --- | --- |
| [−1 0 0] | 21.20 | 0.29 |
| [0 1 0] | 0.80 | 7.6 |
| [0 0 1] | 0.20 | flat |

The band at the electrons' edge, in eV from that edge, through k = (0.5, 0, 0.5):

| Distance (Å⁻¹) | Along [−1 0 0] | Along [0 1 0] | Along [0 0 1] |
| --- | --- | --- | --- |
| −0.24 | 0.0844 | 0.1628 | 0.0003 |
| −0.22 | 0.0702 | 0.1408 | 0.0005 |
| −0.20 | 0.0570 | 0.1188 | 0.0006 |
| −0.18 | 0.0450 | 0.0974 | 0.0008 |
| −0.16 | 0.0343 | 0.0774 | 0.0009 |
| −0.14 | 0.0251 | 0.0594 | 0.0008 |
| −0.12 | 0.0175 | 0.0439 | 0.0007 |
| −0.10 | 0.0115 | 0.0307 | 0.0006 |
| −0.08 | 0.0070 | 0.0199 | 0.0004 |
| −0.06 | 0.0037 | 0.0113 | 0.0002 |
| −0.04 | 0.0016 | 0.0051 | 0.0001 |
| −0.02 | 0.0004 | 0.0012 | 0.0000 |
| 0.00 | 0.0000 | 0.0000 | 0.0000 |
| 0.02 | 0.0004 | 0.0012 | 0.0000 |
| 0.04 | 0.0016 | 0.0051 | 0.0001 |
| 0.06 | 0.0037 | 0.0113 | 0.0002 |
| 0.08 | 0.0070 | 0.0199 | 0.0004 |
| 0.10 | 0.0115 | 0.0307 | 0.0006 |
| 0.12 | 0.0175 | 0.0439 | 0.0007 |
| 0.14 | 0.0251 | 0.0594 | 0.0008 |
| 0.16 | 0.0343 | 0.0774 | 0.0009 |
| 0.18 | 0.0450 | 0.0974 | 0.0008 |
| 0.20 | 0.0570 | 0.1188 | 0.0006 |
| 0.22 | 0.0702 | 0.1408 | 0.0005 |
| 0.24 | 0.0844 | 0.1628 | 0.0003 |

Its rises and masses are found in the same way.

| Along | Rise (meV) | Mass (mₑ) |
| --- | --- | --- |
| [−1 0 0] | 1.60 | 3.8 |
| [0 1 0] | 5.10 | 1.2 |
| [0 0 1] | 0.10 | flat |

### Effective masses

The mass that counts for conduction averages over every valley and band that the carriers occupy. With one time τ between collisions, σ = ne²τ/m, so the calculated σ/τ and n give the tensor 1/m without any knowledge of τ.

For holes at 300 K, BoltzTraP2 returned these densities and conductivities, with σ/τ in 10¹⁶ S/(m s):

| Fermi level into the band (eV) | Holes per cm³ | xx | xy | xz | yy | yz | zz |
| --- | --- | --- | --- | --- | --- | --- | --- |
| −0.220 | 1.26×10¹⁶ | 0.0968 | −0.0002 | −0.0001 | 0.0083 | 0.0000 | 0.0000 |
| −0.200 | 2.72×10¹⁶ | 0.2099 | −0.0005 | −0.0002 | 0.0180 | 0.0000 | 0.0001 |
| −0.180 | 5.91×10¹⁶ | 0.4549 | −0.0010 | −0.0003 | 0.0390 | 0.0001 | 0.0001 |
| −0.160 | 1.28×10¹⁷ | 0.9856 | −0.0022 | −0.0007 | 0.0845 | 0.0001 | 0.0003 |
| −0.140 | 2.77×10¹⁷ | 2.1339 | −0.0048 | −0.0016 | 0.1831 | 0.0003 | 0.0006 |
| −0.120 | 5.99×10¹⁷ | 4.6136 | −0.0104 | −0.0035 | 0.3960 | 0.0007 | 0.0013 |
| −0.100 | 1.29×10¹⁸ | 9.9448 | −0.0223 | −0.0075 | 0.8544 | 0.0015 | 0.0028 |
| −0.080 | 2.77×10¹⁸ | 21.3001 | −0.0477 | −0.0162 | 1.8336 | 0.0032 | 0.0061 |
| −0.060 | 5.88×10¹⁸ | 45.0206 | −0.1001 | −0.0341 | 3.8911 | 0.0066 | 0.0129 |
| −0.040 | 1.22×10¹⁹ | 92.6825 | −0.2034 | −0.0703 | 8.0758 | 0.0129 | 0.0270 |
| −0.020 | 2.42×10¹⁹ | 181.8280 | −0.3891 | −0.1379 | 16.0877 | 0.0234 | 0.0548 |
| 0.000 | 4.49×10¹⁹ | 330.4230 | −0.6782 | −0.2505 | 30.0058 | 0.0371 | 0.1076 |
| +0.020 | 7.67×10¹⁹ | 543.4330 | −1.0542 | −0.4121 | 51.3108 | 0.0491 | 0.2061 |

Between those rows, the 1.0×10¹⁷ holes per cm³ of a net doping of 10¹⁷ have this σ/τ, in the same unit:

```
    0.7702    -0.0017    -0.0006
   -0.0017     0.0661     0.0001
   -0.0006     0.0001     0.0002
```

Dividing by ne²/mₑ = 0.2818, also in that unit, gives 1/m in 1/mₑ:

```
    2.733    -0.006    -0.002
   -0.006     0.234     0.000
   -0.002     0.000     0.001
```

Its principal masses are 0.37 along [1 0 0], 4.3 along [0 1 0] and over 30 along [0 0 1]. The conductivity mass of grains side by side is their harmonic mean, 1.01 mₑ. The Fermi level lies 0.166 eV from the edge, inside the gap, where one parabolic band of free electrons would hold 4.02×10¹⁶ per cm³. The density-of-states mass is therefore (1.00×10¹⁷/4.02×10¹⁶)^(2/3) = 1.84 mₑ.

With four different tenths of the k-points left out of the fit, though never the two at the edges, the conductivity mass is 1.010, 1.012, 1.015 and 1.015. Its largest change, 0.0044 mₑ, is taken as the error from the sampling.

For electrons at 300 K, BoltzTraP2 returned these densities and conductivities, with σ/τ in 10¹⁶ S/(m s):

| Fermi level into the band (eV) | Electrons per cm³ | xx | xy | xz | yy | yz | zz |
| --- | --- | --- | --- | --- | --- | --- | --- |
| −0.257 | 1.04×10¹⁶ | 0.0165 | 0.0001 | 0.0000 | 0.0155 | 0.0000 | 0.0000 |
| −0.237 | 2.26×10¹⁶ | 0.0357 | 0.0001 | 0.0000 | 0.0336 | 0.0000 | 0.0000 |
| −0.217 | 4.89×10¹⁶ | 0.0774 | 0.0002 | −0.0001 | 0.0728 | 0.0001 | 0.0001 |
| −0.197 | 1.06×10¹⁷ | 0.1678 | 0.0005 | −0.0001 | 0.1578 | 0.0002 | 0.0002 |
| −0.177 | 2.30×10¹⁷ | 0.3638 | 0.0011 | −0.0003 | 0.3419 | 0.0004 | 0.0004 |
| −0.157 | 4.98×10¹⁷ | 0.7882 | 0.0025 | −0.0006 | 0.7408 | 0.0009 | 0.0008 |
| −0.137 | 1.08×10¹⁸ | 1.7070 | 0.0054 | −0.0013 | 1.6042 | 0.0019 | 0.0018 |
| −0.117 | 2.33×10¹⁸ | 3.6928 | 0.0116 | −0.0027 | 3.4696 | 0.0042 | 0.0039 |
| −0.097 | 5.04×10¹⁸ | 7.9702 | 0.0251 | −0.0059 | 7.4852 | 0.0091 | 0.0083 |
| −0.077 | 1.08×10¹⁹ | 17.1176 | 0.0537 | −0.0127 | 16.0613 | 0.0194 | 0.0179 |
| −0.057 | 2.30×10¹⁹ | 36.3867 | 0.1138 | −0.0271 | 34.0777 | 0.0412 | 0.0380 |
| −0.037 | 4.82×10¹⁹ | 75.7592 | 0.2355 | −0.0564 | 70.7021 | 0.0850 | 0.0789 |
| −0.017 | 9.72×10¹⁹ | 151.7170 | 0.4665 | −0.1129 | 140.7680 | 0.1680 | 0.1577 |

Between those rows, the 1.0×10¹⁷ electrons per cm³ of a net doping of 10¹⁷ have this σ/τ, in the same unit:

```
    0.1583     0.0005    -0.0001
    0.0005     0.1488     0.0002
   -0.0001     0.0002     0.0002
```

Dividing by ne²/mₑ = 0.2818, also in that unit, gives 1/m in 1/mₑ:

```
    0.562     0.002     0.000
    0.002     0.528     0.001
    0.000     0.001     0.001
```

Its principal masses are 1.8 along [1 0 0], 1.9 along [0 1 0] and over 30 along [0 0 1]. The conductivity mass of grains side by side is their harmonic mean, 2.75 mₑ. The Fermi level lies 0.199 eV from the edge, inside the gap, where one parabolic band of free electrons would hold 1.15×10¹⁶ per cm³. The density-of-states mass is therefore (1.00×10¹⁷/1.15×10¹⁶)^(2/3) = 4.23 mₑ.

With four different tenths of the k-points left out of the fit, though never the two at the edges, the conductivity mass is 2.759, 2.756, 2.748 and 2.743. Its largest change, 0.0081 mₑ, is taken as the error from the sampling. BoltzTraP2's four fits and sums, for both carriers, took 43 s on 4 CPUs (AMD EPYC).

Hotter carriers reach further from the edge, where a band is no longer a parabola and other valleys begin:

| Carriers | T (K) | Lightest | Middle | Heaviest | Conductivity mass | Density-of-states mass |
| --- | --- | --- | --- | --- | --- | --- |
| holes | 300 | 0.366 | 4.27 | over 30 | 1.01 | 1.84 |
| holes | 600 | 0.538 | 3.92 | over 30 | 1.42 | 1.84 |
| holes | 900 | 0.817 | 3.90 | over 30 | 2.01 | 2.11 |
| electrons | 300 | 1.78 | 1.89 | over 30 | 2.75 | 4.23 |
| electrons | 600 | 2.46 | 2.62 | over 30 | 3.80 | 4.21 |
| electrons | 900 | 3.24 | 3.38 | over 30 | 4.96 | 4.04 |

### The undoped crystal

A band holds carriers as N = 2(m kT/2πħ²)^(3/2) levels at its edge would, with m the density-of-states mass above. Heat then excites nᵢ = √(N_c N_v) exp(−E_g/2kT) of each kind. The gap is 1.737 eV, as these bands have it, and is kept at its value for atoms at rest.

| T (K) | N_c (per cm³) | N_v (per cm³) | E_g/2kT | nᵢ (per cm³) | Fermi level above the valence top (eV) |
| --- | --- | --- | --- | --- | --- |
| 300 | 2.18×10²⁰ | 6.24×10¹⁹ | 33.60 | 2.98×10⁵ | 0.852 |
| 600 | 6.14×10²⁰ | 1.77×10²⁰ | 16.80 | 1.67×10¹³ | 0.836 |
| 900 | 1.06×10²¹ | 3.99×10²⁰ | 11.20 | 8.89×10¹⁵ | 0.831 |

### The Hall effect

With one kind of carrier alone, a Hall measurement gives n/r in place of the carriers' density n. With one time between collisions, the factor r is 1 for a single parabolic band, and departs from it where bands are warped or where light and heavy carriers conduct together. The sums were taken on a mesh of 125×75×25. For each carrier, S is the sum of v²(−∂f/∂E) along an axis, in 1/mₑ, and A is that of the slopes times the band's curvature in the plane of two axes, in 1/mₑ². For a field along axis 3, r₃ = A₁₂/(S₁S₂), and likewise for the others. None is given where the carriers would have to move along an axis with a mass over 3, since they would hop. A time that changes with energy would raise r. The fit and these sums took 38 s on 16 CPUs (Intel Xeon).

For electrons, axes 1, 2 and 3 lie along [−1 0 0], [0 1 0] and [0 0 1].

| T (K) | Per cm³ | S₁ | S₂ | S₃ | A₂₃ | A₁₃ | A₁₂ | r₃ |
| --- | --- | --- | --- | --- | --- | --- | --- | --- |
| 300 | 10¹⁷ | 0.5620 | 0.5280 | 5.877×10⁻⁴ | −4.307×10⁻⁵ | 3.124×10⁻⁴ | 0.2620 | 0.88 |
| 300 | 10¹⁹ | 0.5613 | 0.5265 | 5.859×10⁻⁴ | −4.745×10⁻⁵ | 3.105×10⁻⁴ | 0.2608 | 0.88 |
| 300 | 10²⁰ | 0.5535 | 0.5133 | 5.745×10⁻⁴ | −8.013×10⁻⁵ | 2.958×10⁻⁴ | 0.2492 | 0.88 |
| 600 | 10¹⁷ | 0.4068 | 0.3817 | 4.746×10⁻⁴ | 5.083×10⁻⁶ | 1.927×10⁻⁴ | 0.1218 | 0.78 |
| 600 | 10¹⁹ | 0.4059 | 0.3809 | 4.740×10⁻⁴ | 5.365×10⁻⁶ | 1.921×10⁻⁴ | 0.1210 | 0.78 |
| 600 | 10²⁰ | 0.3977 | 0.3733 | 4.681×10⁻⁴ | 8.477×10⁻⁶ | 1.859×10⁻⁴ | 0.1137 | 0.77 |
| 900 | 10¹⁷ | 0.3086 | 0.2957 | 3.681×10⁻⁴ | 2.956×10⁻⁵ | 1.246×10⁻⁴ | 0.06600 | 0.72 |
| 900 | 10¹⁹ | 0.3080 | 0.2952 | 3.675×10⁻⁴ | 2.976×10⁻⁵ | 1.242×10⁻⁴ | 0.06560 | 0.72 |
| 900 | 10²⁰ | 0.3026 | 0.2904 | 3.620×10⁻⁴ | 3.157×10⁻⁵ | 1.203×10⁻⁴ | 0.06208 | 0.71 |

### Limits

A mass's error bar is its largest change when a tenth of the k-points is left out of the fit. That covers the sampling alone, and not the functional or the model. Along [0 1 0] and [0 0 1] the holes' mass is over 3, so their motion that way would be by hopping, and band transport's values along it aren't to be believed. Along [0 0 1] the electrons' mass is over 3, so their motion that way would be by hopping, and band transport's values along it aren't to be believed. Any open shell's filling is the one in which the run settled, and wasn't compared with others. No Boltzmann mobility is given. Moments that heat has disordered would scatter the carriers and change their bands, which this calculation leaves out. Whether the crystal can be doped is a question for its defects.

## Thermoelectric transport in ZnFeNiI6 (S188)

The bands are VASP's, in r²SCAN, with a Hubbard U where the polymorph has one.

The values are those of state S188, which stands for the polymorph. The bands, and any rates of scattering, are those of the calculation of the carriers.

### From the bands alone

The Seebeck coefficient S is the mean entropy that a carrier takes with it, over its charge. It depends on how the time between collisions changes with energy, and not on its size, so with few carriers, all of one kind, the bands nearly settle it. Rigid bands are filled to each doping. Two simple models show how much it hangs on the scattering: one time for all carriers, and a rate in proportion to the density of states, as sound waves give. σ/τ is the conductivity for each second of that one time. A mean S is tr(σS)/tr σ, in which each direction counts by its conductivity, so off-diagonal terms can put it outside the three entries shown. The second model's rate can turn the sign of S, which is that model's doing and no prediction. Where heat excites about as many carriers as the doping gives, electrons and holes cancel in S, which then hangs on the gap and on the ratio of their times.

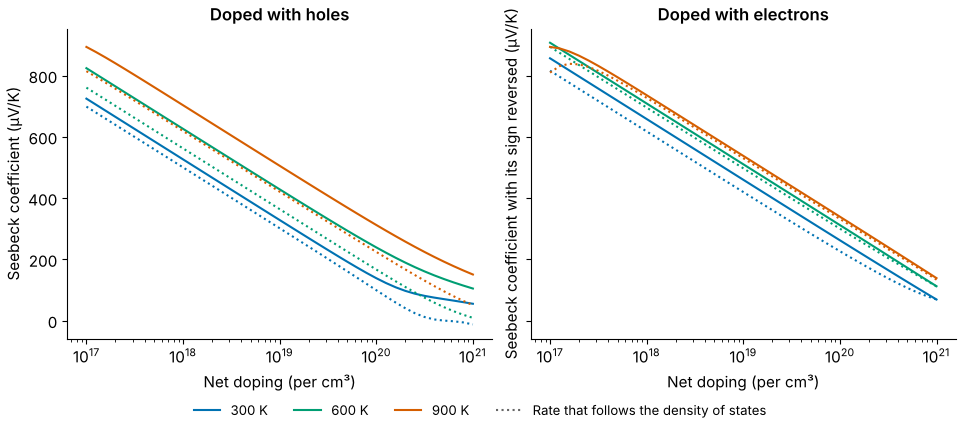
The Seebeck coefficient of ZnFeNiI6 (S188) from its bands alone, for grains side by side. Solid lines give every carrier the same time between collisions, and dotted ones a rate of scattering in proportion to the density of states.

With holes, BoltzTraP2's sums give the following, with S in μV/K:

| T (K) | Net doping per cm³ | Fermi level into the band (eV) | S xx | S yy | S zz | Mean S | Mean S in the second model | σ/τ (S/(m s)) |
| --- | --- | --- | --- | --- | --- | --- | --- | --- |
| 300 | 10¹⁷ | −0.166 | +722 | +753 | +901 | +725 | +699 | 2.79×10¹⁵ |
| 300 | 3×10¹⁷ | −0.138 | +628 | +658 | +810 | +630 | +604 | 8.36×10¹⁵ |
| 300 | 10¹⁸ | −0.107 | +524 | +555 | +710 | +526 | +500 | 2.79×10¹⁶ |
| 300 | 3×10¹⁸ | −0.078 | +429 | +460 | +618 | +432 | +406 | 8.34×10¹⁶ |
| 300 | 10¹⁹ | −0.045 | +326 | +357 | +524 | +328 | +301 | 2.76×10¹⁷ |
| 300 | 3×10¹⁹ | −0.013 | +232 | +264 | +451 | +235 | +206 | 8.14×10¹⁷ |
| 300 | 10²⁰ | +0.031 | +135 | +172 | +390 | +138 | +99 | 2.52×10¹⁸ |
| 300 | 3×10²⁰ | +0.093 | +75 | +137 | +310 | +82 | +14 | 6.04×10¹⁸ |
| 300 | 10²¹ | +0.183 | +40 | +104 | +165 | +55 | −13 | 1.39×10¹⁹ |
| 600 | 10¹⁷ | −0.387 | +813 | +899 | +1080 | +824 | +761 | 1.99×10¹⁵ |
| 600 | 3×10¹⁷ | −0.330 | +719 | +805 | +988 | +730 | +666 | 5.97×10¹⁵ |
| 600 | 10¹⁸ | −0.268 | +615 | +701 | +886 | +626 | +562 | 1.99×10¹⁶ |
| 600 | 3×10¹⁸ | −0.211 | +521 | +607 | +791 | +532 | +468 | 5.96×10¹⁶ |
| 600 | 10¹⁹ | −0.148 | +417 | +504 | +687 | +429 | +364 | 1.98×10¹⁷ |
| 600 | 3×10¹⁹ | −0.089 | +324 | +412 | +591 | +336 | +269 | 5.83×10¹⁷ |
| 600 | 10²⁰ | −0.020 | +226 | +316 | +481 | +239 | +167 | 1.84×10¹⁸ |
| 600 | 3×10²⁰ | +0.053 | +149 | +238 | +372 | +164 | +79 | 4.82×10¹⁸ |
| 600 | 10²¹ | +0.153 | +87 | +157 | +244 | +105 | +9 | 1.19×10¹⁹ |
| 900 | 10¹⁷ | −0.642 | +880 | +951 | +1098 | +894 | +814 | 1.41×10¹⁵ |
| 900 | 3×10¹⁷ | −0.558 | +790 | +876 | +1006 | +806 | +722 | 4.20×10¹⁵ |
| 900 | 10¹⁸ | −0.464 | +687 | +774 | +903 | +703 | +619 | 1.40×10¹⁶ |
| 900 | 3×10¹⁸ | −0.379 | +592 | +680 | +809 | +609 | +524 | 4.19×10¹⁶ |
| 900 | 10¹⁹ | −0.285 | +489 | +577 | +705 | +506 | +421 | 1.39×10¹⁷ |
| 900 | 3×10¹⁹ | −0.199 | +395 | +483 | +610 | +412 | +327 | 4.14×10¹⁷ |
| 900 | 10²⁰ | −0.102 | +295 | +381 | +504 | +312 | +224 | 1.34×10¹⁸ |
| 900 | 3×10²⁰ | −0.008 | +210 | +291 | +404 | +228 | +135 | 3.69×10¹⁸ |
| 900 | 10²¹ | +0.111 | +133 | +198 | +291 | +150 | +50 | 1.00×10¹⁹ |

With four different tenths of the k-points left out of the fit, the mean S at 300 K and 10¹⁹ holes per cm³ is +328.4, +328.3, +328.4 and +328.1.

With electrons, BoltzTraP2's sums give the following, with S in μV/K:

| T (K) | Net doping per cm³ | Fermi level into the band (eV) | S xx | S yy | S zz | Mean S | Mean S in the second model | σ/τ (S/(m s)) |
| --- | --- | --- | --- | --- | --- | --- | --- | --- |
| 300 | 10¹⁷ | −0.199 | −859 | −854 | −871 | −857 | −816 | 1.02×10¹⁵ |
| 300 | 3×10¹⁷ | −0.170 | −764 | −760 | −777 | −762 | −721 | 3.07×10¹⁵ |
| 300 | 10¹⁸ | −0.139 | −660 | −656 | −673 | −658 | −618 | 1.02×10¹⁶ |
| 300 | 3×10¹⁸ | −0.111 | −566 | −561 | −579 | −564 | −523 | 3.07×10¹⁶ |
| 300 | 10¹⁹ | −0.079 | −462 | −458 | −475 | −460 | −420 | 1.02×10¹⁷ |
| 300 | 3×10¹⁹ | −0.050 | −367 | −364 | −382 | −365 | −326 | 3.05×10¹⁷ |
| 300 | 10²⁰ | −0.016 | −263 | −261 | −283 | −262 | −226 | 1.00×10¹⁸ |
| 300 | 3×10²⁰ | +0.019 | −169 | −169 | −195 | −169 | −141 | 2.86×10¹⁸ |
| 300 | 10²¹ | +0.075 | −66 | −72 | −81 | −69 | −69 | 7.56×10¹⁸ |
| 600 | 10¹⁷ | −0.451 | −906 | −909 | −915 | −907 | −894 | 7.41×10¹⁴ |
| 600 | 3×10¹⁷ | −0.394 | −811 | −814 | −820 | −813 | −799 | 2.22×10¹⁵ |
| 600 | 10¹⁸ | −0.332 | −708 | −710 | −716 | −709 | −696 | 7.41×10¹⁵ |
| 600 | 3×10¹⁸ | −0.275 | −613 | −616 | −621 | −614 | −601 | 2.22×10¹⁶ |
| 600 | 10¹⁹ | −0.213 | −509 | −512 | −518 | −510 | −497 | 7.39×10¹⁶ |
| 600 | 3×10¹⁹ | −0.155 | −414 | −417 | −423 | −416 | −403 | 2.21×10¹⁷ |
| 600 | 10²⁰ | −0.091 | −310 | −313 | −318 | −312 | −300 | 7.25×10¹⁷ |
| 600 | 3×10²⁰ | −0.028 | −215 | −219 | −222 | −217 | −208 | 2.08×10¹⁸ |
| 600 | 10²¹ | +0.057 | −110 | −115 | −109 | −112 | −112 | 5.84×10¹⁸ |
| 900 | 10¹⁷ | −0.718 | −866 | −923 | −629 | −894 | −810 | 5.83×10¹⁴ |
| 900 | 3×10¹⁷ | −0.634 | −830 | −842 | −812 | −836 | −819 | 1.71×10¹⁵ |
| 900 | 10¹⁸ | −0.540 | −733 | −739 | −734 | −736 | −727 | 5.68×10¹⁵ |
| 900 | 3×10¹⁸ | −0.455 | −639 | −645 | −640 | −642 | −634 | 1.70×10¹⁶ |
| 900 | 10¹⁹ | −0.361 | −535 | −541 | −536 | −538 | −530 | 5.67×10¹⁶ |
| 900 | 3×10¹⁹ | −0.276 | −440 | −446 | −441 | −443 | −436 | 1.69×10¹⁷ |
| 900 | 10²⁰ | −0.180 | −336 | −342 | −337 | −339 | −332 | 5.57×10¹⁷ |
| 900 | 3×10²⁰ | −0.089 | −241 | −247 | −240 | −244 | −238 | 1.61×10¹⁸ |
| 900 | 10²¹ | +0.025 | −134 | −143 | −131 | −139 | −134 | 4.67×10¹⁸ |

With four different tenths of the k-points left out of the fit, the mean S at 300 K and 10¹⁹ electrons per cm³ is −459.5, −459.2, −459.4 and −458.2.

### Limits

The error bar on a Seebeck coefficient from the bands alone is its largest change when a tenth of the k-points is left out of the fit. That covers the sampling alone, and not the functional or the model. Along [0 1 0] and [0 0 1] the holes' mass is over 3, so their motion that way would be by hopping, and band transport's values along it aren't to be believed. Along [0 0 1] the electrons' mass is over 3, so their motion that way would be by hopping, and band transport's values along it aren't to be believed. U − J is 2.2 eV on Fe d, as fixed by matching HSE06's moment in this compound; 2.3 eV on Ni d, as fixed by matching HSE06's moment in this compound. The moments were started opposed, as in the lowest of the calculated orders that fit this cell, and the cell ended with 4.0 μB. That state is kept at every temperature. That parts the two spins' edges by 7 meV for holes and 139 meV for electrons. Once heat disorders the moments both spins would count alike, which can double a band's effective density of states and add up to (k/e) ln 2 to the size of its Seebeck coefficient. Any open shell's filling is the one in which the run settled, and wasn't compared with others. No power factor is given. Moments that heat has disordered would scatter the carriers and change their bands, which this calculation leaves out. The bands are taken as rigid, and as they are at 0 K. Whether the crystal can be doped so far, or survives these temperatures, isn't decided here.
